# Simulated properties of Np5Ge4F28, polymorph S11

The nominal charges in Np5Ge4F28 are Np +4, Ge +2 and F -1. A structure search gave the polymorphs and their orderings their names. PET-MAD and PET-OMat are open learned potentials, and are named wherever they're used. Our DFT code, like VASP, is a plane-wave DFT code. r²SCAN+EpsX is a hybrid whose share of exact exchange is set by the crystal's calculated ε∞. These logs supplement a report on the compound, whose other calculations supply the inputs that aren't derived here.

S11, an ordered state, as partly relaxed in r²SCAN+rVV10 with no U, in fractional coordinates:
P1; a 8.100, b 8.483, c 8.528, α 93.3, β 98.1, γ 91.2
Np 0.159 0.366 0.386
Np 0.751 0.012 0.123
Np 0.089 0.031 0.755
Np 0.170 0.541 0.909
Np 0.642 0.503 0.981
Ge 0.684 0.270 0.527
Ge 0.843 0.679 0.444
Ge 0.547 0.893 0.694
Ge 0.276 0.954 0.228
F 0.704 0.110 0.360
F 0.560 0.019 0.887
F 0.713 0.263 0.064
F 0.841 0.824 0.282
F 0.233 0.005 0.013
F 0.526 0.077 0.585
F 0.087 0.422 0.135
F 0.166 0.473 0.651
F 0.214 0.706 0.110
F 0.143 0.266 0.869
F 0.899 0.354 0.444
F 0.380 0.495 0.411
F 0.403 0.434 0.056
F 0.416 0.648 0.869
F 0.171 0.161 0.560
F 0.501 0.913 0.180
F 0.899 0.009 0.921
F 0.882 0.498 0.875
F 0.722 0.763 0.990
F 0.070 0.761 0.814
F 0.994 0.121 0.231
F 0.849 0.166 0.665
F 0.728 0.544 0.234
F 0.545 0.376 0.770
F 0.330 0.186 0.281
F 0.314 0.894 0.686
F 0.964 0.889 0.553
F 0.049 0.623 0.391
Np has 7 or 8 F at 2.06–2.40 Å; Ge has 3 or 4 F at 1.86–2.18 Å.
By those neighbours, the Np polyhedra share corners and edges with one another and form a three-dimensional network; the Ge polyhedra share corners with one another and form isolated groups. All the bonds between cations and anions together form a three-dimensional network.

A calculation below may use another cell or other axes, or relax the structure again.

## Magnetism of Np5Ge4F28, polymorph S11

These runs look for the magnetic ground state. They fix a Hubbard U, try several fillings of the open shells, and go on to compare spin orders where there are any to compare.

Starting structure, polymorph S11, from a relaxation in r²SCAN+rVV10 that didn't meet its tolerances
atoms  volume (Å³ an atom)
37     15.648

Our DFT code, linear response in r²SCAN+U, polymorph S11, in a first state, with U in = Np 4.0 eV, cell repeated 1×1×1
Crystal: 37 atoms, lattice volume = 578.987 Å³
Np (atom 32 and its equivalents): n₀ = 3.4726, χ₀ = -0.1267 eV⁻¹, χ = -0.0902 eV⁻¹, U = 3.197 eV
Np (atom 33 and its equivalents): n₀ = 3.4627, χ₀ = -0.1189 eV⁻¹, χ = -0.0870 eV⁻¹, U = 3.090 eV
Np (atom 34 and its equivalents): n₀ = 3.4614, χ₀ = -0.1198 eV⁻¹, χ = -0.0873 eV⁻¹, U = 3.102 eV
Np (atom 35 and its equivalents): n₀ = 3.4715, χ₀ = -0.1212 eV⁻¹, χ = -0.0879 eV⁻¹, U = 3.123 eV
Np (atom 36 and its equivalents): n₀ = 3.5118, χ₀ = -0.1283 eV⁻¹, χ = -0.0909 eV⁻¹, U = 3.201 eV

Our DFT code, linear response in r²SCAN+U, polymorph S11, in the lowest state of the search below, with U in = Np 3.14 eV, cell repeated 1×1×1
Crystal: 37 atoms, lattice volume = 578.987 Å³
Np (atom 32 and its equivalents): n₀ = 3.5072, χ₀ = -0.1402 eV⁻¹, χ = -0.0959 eV⁻¹, U = 3.299 eV
Np (atom 33 and its equivalents): n₀ = 3.4965, χ₀ = -0.1320 eV⁻¹, χ = -0.0928 eV⁻¹, U = 3.200 eV
Np (atom 34 and its equivalents): n₀ = 3.4953, χ₀ = -0.1330 eV⁻¹, χ = -0.0932 eV⁻¹, U = 3.211 eV
Np (atom 35 and its equivalents): n₀ = 3.5055, χ₀ = -0.1341 eV⁻¹, χ = -0.0936 eV⁻¹, U = 3.227 eV
Np (atom 36 and its equivalents): n₀ = 3.5459, χ₀ = -0.1406 eV⁻¹, χ = -0.0961 eV⁻¹, U = 3.289 eV

U by element, polymorph S11. The U used comes from the state before the last search, as the mean over that element's sites, and the last column is how far it moves when recalculated in that search's lowest state
element  U used (eV)  from             change (eV)
Np       3.14         linear response  0.11

Occupation-matrix control in r²SCAN+U, polymorph S11, Np with 3 electrons: 63 of 63 starts converged, and the lowest 63 end within 1 meV an ion of each other
above lowest (eV an ion)  gap (eV)  moments (μB)
0.0000                    2.53      Np |m| 2.48 to 2.61

The routes to the ground state at that U, polymorph S11. Each is named for its start, which the run is free to leave. The fillings tried have the nominal charge's count of electrons, or one within an electron of it. Where none of them beat the state that the search began with, an element's lowest filling is that state's
route                          E (eV)         gap (eV)  moments (μB)
lowest of all                  -112783.91643  2.529     Np +2.48,+2.61,+2.57,+2.56,+2.51
each element's lowest filling  -112783.91643  2.529     Np +2.48,+2.61,+2.57,+2.56,+2.51
Our code's search              -112783.91639  2.53      Np +2.48,+2.61,+2.57,+2.56,+2.51
U-ramping                      not converged            none

The state that goes on, after relaxation of the cell and atoms in r²SCAN+U+D4, polymorph S11
state      atoms  volume (Å³ an atom)  space group  E (eV)      gap (eV)  moments (μB)
filling 1  37     16.057               P1           -112786.31  2.365     Np +2.49,+2.63,+2.58,+2.55,+2.51

The primitive cell to which the supercells and wavevectors below refer, and its spins, polymorph S11
a =   8.2094  -0.1353   0.2229  (Å; length 8.214)
b =  -0.0019   8.5252   0.2310  (Å; length 8.528)
c =   1.0284   0.2520   8.5241  (Å; length 8.590)
element  fractional position   moment (μB)
Np       0.8466 0.6402 0.3863  +2.49
Np       0.2495 0.9825 0.1221  +2.62
Np       0.9162 0.9747 0.7552  +2.58
Np       0.8290 0.4654 0.9096  +2.55
Np       0.3585 0.4932 0.9812  +2.51

Our DFT code, HSE06, polymorph S11, the lowest order, run in supercell 100/011/002
Crystal: 74 atoms, lattice volume = 1188.214 Å³
Magnetization: 0.0000 μB (327.0000 up, 327.0000 down)
Absolute magnetization: 30.9160 μB (∫|ρ↑−ρ↓|, with the PAW one-centre terms)
E sigma→0 (E₀):  -225336.931786 eV

Our DFT code, HSE06, polymorph S11, a rival (ududd in 100/010/001), run in supercell 100/011/002
Crystal: 74 atoms, lattice volume = 1188.214 Å³
Magnetization: -6.0000 μB (324.0000 up, 330.0000 down)
Absolute magnetization: 30.8935 μB (∫|ρ↑−ρ↓|, with the PAW one-centre terms)
E sigma→0 (E₀):  -225336.931846 eV

No Monte Carlo for polymorph S11, as the fit doesn't determine the couplings: it misses an order that is left out by over two fifths of the rms energy
range of the orders' energies, a spin, over k_B (K): 5.17

The lowest order after its own relaxation in r²SCAN+U+D4, polymorph S11. A supercell has its own k-mesh, so this energy doesn't compare with the primitive cell's
state         atoms  volume (Å³ an atom)  space group  E (eV)         gap (eV)  moments (μB)
lowest order  74     16.057               P1           -225572.62212  2.387     Np |m| 2.49 to 2.63



Our DFT code, the run with spin–orbit coupling, polymorph S11. Fully relativistic potentials give this energy a zero of its own.
r²SCAN+U gives a shell that isn't half full too little orbital moment, in an f shell by several times, so its orbital and total moments here are unreliable
Magnetization: |M| = 0.0000 μB,  M = (-0.0000, +0.0000, +0.0000) μB
E sigma→0 (E₀):  -225258.638815 eV
--- Hubbard shell moments (per corrected site; Tr N in electrons; μ in μ_B) ---
  shell 0 (Np): Tr N=3.4840  μ_S=(+2.8210, +0.0027, +0.0060)  μ_L=(-1.5272, -0.0371, -0.0821)  μ=(+1.2938, -0.0345, -0.0761)
  shell 1 (Np): Tr N=3.4719  μ_S=(-2.8158, -0.0069, -0.0003)  μ_L=(+1.3566, +0.1037, -0.0011)  μ=(-1.4592, +0.0968, -0.0015)
  shell 2 (Np): Tr N=3.4721  μ_S=(+2.8106, -0.0020, +0.0009)  μ_L=(-1.3430, +0.0339, -0.0193)  μ=(+1.4676, +0.0319, -0.0184)
  shell 3 (Np): Tr N=3.4792  μ_S=(-2.8168, -0.0030, +0.0032)  μ_L=(+1.3853, +0.0484, -0.0487)  μ=(-1.4315, +0.0454, -0.0455)
  shell 4 (Np): Tr N=3.5192  μ_S=(-2.8211, -0.0032, +0.0004)  μ_L=(+1.4051, +0.0430, -0.0212)  μ=(-1.4159, +0.0398, -0.0208)
  (the other shells' lines are left out)

Our DFT code, high-frequency dielectric tensor by linear response in HSE06, polymorph S11, and the hybrid's share of exact exchange
  2.580    0.028   -0.002
  0.028    2.653   -0.068
 -0.002   -0.068    2.679
3 / trace = 3 / 7.912 = 0.379

On the structure relaxed in r2SCAN+EpsX+D4, polymorph S11 (74 atoms, P1, 15.728 Å³ an atom). The gaps are between the points of a coarse k-mesh, and so are upper limits
method and order                E (eV)         gap (eV)  net moment (μB)  moments (μB)
r2SCAN+EpsX+D4, lowest order    -225456.77135  5.672     0.0              Np |m| 2.48 to 2.63
r2SCAN+EpsX+D4, parallel spins  -225456.76797  5.636     30.0             Np |m| 2.48 to 2.63
HSE06+D4, lowest order          -225347.75303  3.155     0.0              Np |m| 2.46 to 2.61

### Limits

An order is the lowest only among the collinear ones that were tried, and on the one state of the open shells that they started from. Any temperature is for classical spins with fitted couplings. For an open f shell that isn't half filled, those leave out the shell's large anisotropy, and the temperature is no prediction.

## Charges and bonding of Np5Ge4F28 in polymorph S11

It is one ordered structure, in space group P1.

Bader's analysis divides space at the surfaces across which the electron density has no gradient, so that each nucleus has a basin. The basins were found in the density of all electrons, rebuilt from the projector-augmented waves, with the weights of Yu and Trinkle in critic2. The smooth valence density was then added up in them, since a grid can't resolve the cusps at the nuclei.

The cell has 37 atoms, and these vectors in Å, which fix the axes x, y and z and all fractional coordinates: a₁ = (8.0958, -0.1517, 0.1996); a₂ = (-0.0205, 8.4799, 0.2378); a₃ = (0.9910, 0.2568, 8.4663). The density is that of r²SCAN+rVV10 in VASP at 600 eV, on a 2×2×2 mesh of k-points, and is tabulated on a grid of 120×128×128 points. A Hubbard U − J of 5.3 eV on the f shell of Np is added, as calculated in VASP for this composition, chosen within the range tried to match HSE06's gap, and the structure is kept as it was relaxed, without a U and with the relaxation's own spins. The spins are in the lowest collinear order that was found for a cell of 37 atoms, with opposed sublattices.

```
       N       E                     dE             d eps       ncg     rms          rms(c)
DAV:   1     0.745120280061E+04    0.74512E+04   -0.13838E+05  9160   0.359E+03
DAV:   2     0.197697058607E+04   -0.54742E+04   -0.49772E+04  7496   0.139E+03
DAV:   3    -0.114649922301E+03   -0.20916E+04   -0.18196E+04  9752   0.522E+02
DAV:   4    -0.685561322419E+03   -0.57091E+03   -0.52295E+03 10424   0.282E+02
DAV:   5    -0.745290308968E+03   -0.59729E+02   -0.58945E+02 11280   0.112E+02
DAV:   6    -0.749424048304E+03   -0.41337E+01   -0.40991E+01 12616   0.290E+01    0.401E+01
DAV:   7    -0.646168514506E+03    0.10326E+03   -0.25458E+01  9064   0.341E+01    0.387E+01
DAV:   8    -0.647849637084E+03   -0.16811E+01   -0.31819E+00 11368   0.625E+00    0.366E+01
DAV:   9    -0.654759096367E+03   -0.69095E+01   -0.13383E+01 12664   0.204E+01    0.268E+01
DAV:  10    -0.654871754405E+03   -0.11266E+00   -0.36503E+01 12648   0.444E+01    0.187E+01
DAV:  11    -0.657435739779E+03   -0.25640E+01   -0.91149E+00  8632   0.123E+01    0.173E+01
DAV:  12    -0.660091915270E+03   -0.26562E+01   -0.19206E+00 12736   0.221E+01    0.122E+01
DAV:  13    -0.661690265925E+03   -0.15984E+01   -0.27351E+00 12344   0.181E+01    0.620E+00
DAV:  14    -0.662669735680E+03   -0.97947E+00   -0.67226E-01  9272   0.555E+00    0.529E+00
DAV:  15    -0.663122874085E+03   -0.45314E+00   -0.56650E-01 12344   0.107E+01    0.330E+00
DAV:  16    -0.663228340702E+03   -0.10547E+00   -0.36999E-01 10184   0.317E+00    0.278E+00
DAV:  17    -0.663213506964E+03    0.14834E-01   -0.35193E-02 10856   0.146E+00    0.264E+00
DAV:  18    -0.663421091426E+03   -0.20758E+00   -0.16174E-01 12784   0.644E+00    0.162E+00
DAV:  19    -0.663522313363E+03   -0.10122E+00   -0.13898E-01 12032   0.299E+00    0.129E+00
DAV:  20    -0.663560349804E+03   -0.38036E-01   -0.46105E-02 10872   0.142E+00    0.126E+00
DAV:  21    -0.663690318201E+03   -0.12997E+00   -0.24465E-02 12640   0.195E+00    0.108E+00
DAV:  22    -0.663883205037E+03   -0.19289E+00   -0.61746E-02 12800   0.309E+00    0.942E-01
DAV:  23    -0.664045267799E+03   -0.16206E+00   -0.70043E-02 12960   0.233E+00    0.863E-01
DAV:  24    -0.664143638965E+03   -0.98371E-01   -0.48914E-02 12440   0.158E+00    0.791E-01
DAV:  25    -0.664195937460E+03   -0.52298E-01   -0.28195E-02 10456   0.886E-01    0.734E-01
DAV:  26    -0.664264326217E+03   -0.68389E-01   -0.16309E-02 12568   0.179E+00    0.565E-01
DAV:  27    -0.664355937891E+03   -0.91612E-01   -0.39998E-02 12880   0.193E+00    0.590E-01
DAV:  28    -0.664368286792E+03   -0.12349E-01   -0.32275E-02  8536   0.734E-01    0.623E-01
DAV:  29    -0.664366637997E+03    0.16488E-02   -0.29347E-03 10208   0.246E-01    0.631E-01
DAV:  30    -0.664366971702E+03   -0.33370E-03   -0.55990E-04 10872   0.746E-02    0.637E-01
DAV:  31    -0.664368358394E+03   -0.13867E-02   -0.16533E-05  5528   0.596E-02    0.636E-01
DAV:  32    -0.664372115125E+03   -0.37567E-02   -0.11221E-03 11056   0.366E-01    0.708E-01
DAV:  33    -0.664412686884E+03   -0.40572E-01   -0.84174E-03 12320   0.115E+00    0.567E-01
DAV:  34    -0.664472835524E+03   -0.60149E-01   -0.26802E-02 12888   0.177E+00    0.528E-01
DAV:  35    -0.664477923651E+03   -0.50881E-02   -0.99822E-03  8504   0.389E-01    0.529E-01
DAV:  36    -0.664474902290E+03    0.30214E-02   -0.81523E-04 10040   0.211E-01    0.539E-01
DAV:  37    -0.664495422047E+03   -0.20520E-01   -0.43573E-03 12496   0.811E-01    0.488E-01
DAV:  38    -0.664556435183E+03   -0.61013E-01   -0.54320E-02 12544   0.227E+00    0.517E-01
DAV:  39    -0.664554513493E+03    0.19217E-02   -0.10118E-02  9448   0.562E-01    0.440E-01
DAV:  40    -0.664563015445E+03   -0.85020E-02   -0.26240E-03 10640   0.445E-01    0.417E-01
DAV:  41    -0.664579964523E+03   -0.16949E-01   -0.98696E-03 12600   0.809E-01    0.363E-01
DAV:  42    -0.664591486231E+03   -0.11522E-01   -0.71740E-03 12392   0.595E-01    0.294E-01
DAV:  43    -0.664595605943E+03   -0.41197E-02   -0.26754E-03 10888   0.265E-01    0.278E-01
DAV:  44    -0.664596112203E+03   -0.50626E-03   -0.86642E-04  8456   0.110E-01    0.274E-01
DAV:  45    -0.664596243097E+03   -0.13089E-03   -0.98858E-05  9144   0.349E-02    0.271E-01
DAV:  46    -0.664597685085E+03   -0.14420E-02   -0.59749E-05  6240   0.917E-02    0.263E-01
DAV:  47    -0.664616492574E+03   -0.18807E-01   -0.20329E-02 12304   0.121E+00    0.227E-01
DAV:  48    -0.664620834477E+03   -0.43419E-02   -0.39449E-03 10496   0.315E-01    0.232E-01
DAV:  49    -0.664620768443E+03    0.66034E-04   -0.66061E-04  8912   0.128E-01    0.231E-01
DAV:  50    -0.664620513403E+03    0.25504E-03   -0.11852E-04  8424   0.509E-02    0.231E-01
DAV:  51    -0.664619865333E+03    0.64807E-03   -0.23270E-05  5424   0.381E-02    0.234E-01
DAV:  52    -0.664632724107E+03   -0.12859E-01   -0.71412E-03 11872   0.739E-01    0.213E-01
DAV:  53    -0.664636903636E+03   -0.41795E-02   -0.20220E-03 12304   0.284E-01    0.200E-01
DAV:  54    -0.664640024423E+03   -0.31208E-02   -0.79077E-04 11720   0.201E-01    0.192E-01
DAV:  55    -0.664648224700E+03   -0.82003E-02   -0.32255E-03 12280   0.568E-01    0.193E-01
DAV:  56    -0.664656770917E+03   -0.85462E-02   -0.38408E-03 12400   0.537E-01    0.184E-01
DAV:  57    -0.664664242910E+03   -0.74720E-02   -0.32695E-03 11808   0.461E-01    0.166E-01
DAV:  58    -0.664666042828E+03   -0.17999E-02   -0.21336E-03  9216   0.176E-01    0.163E-01
DAV:  59    -0.664666449756E+03   -0.40693E-03   -0.34108E-04  6976   0.686E-02    0.163E-01
DAV:  60    -0.664666373375E+03    0.76381E-04   -0.42520E-05  6392   0.295E-02    0.163E-01
DAV:  61    -0.664666081820E+03    0.29156E-03   -0.39767E-06  4136   0.211E-02    0.164E-01
DAV:  62    -0.664678499142E+03   -0.12417E-01   -0.60437E-03 11728   0.864E-01    0.135E-01
DAV:  63    -0.664680168808E+03   -0.16697E-02   -0.15140E-03 10632   0.172E-01    0.131E-01
DAV:  64    -0.664680935610E+03   -0.76680E-03   -0.14126E-04  8752   0.681E-02    0.129E-01
DAV:  65    -0.664681782201E+03   -0.84659E-03   -0.54058E-05  6520   0.569E-02    0.127E-01
DAV:  66    -0.664690581560E+03   -0.87994E-02   -0.35776E-03 11456   0.637E-01    0.119E-01
DAV:  67    -0.664696956793E+03   -0.63752E-02   -0.32004E-03 12328   0.516E-01    0.117E-01
DAV:  68    -0.664697429201E+03   -0.47241E-03   -0.11484E-03  8200   0.172E-01    0.109E-01
DAV:  69    -0.664701932506E+03   -0.45033E-02   -0.10844E-03 11736   0.363E-01    0.103E-01
DAV:  70    -0.664708939112E+03   -0.70066E-02   -0.26879E-03 11800   0.571E-01    0.104E-01
DAV:  71    -0.664714434418E+03   -0.54953E-02   -0.29552E-03 11952   0.461E-01    0.115E-01
DAV:  72    -0.664717601944E+03   -0.31675E-02   -0.15125E-03 11552   0.307E-01    0.111E-01
DAV:  73    -0.664717976247E+03   -0.37430E-03   -0.10105E-03  7656   0.112E-01    0.117E-01
DAV:  74    -0.664718208733E+03   -0.23249E-03   -0.51169E-05  6816   0.497E-02    0.116E-01
DAV:  75    -0.664717589187E+03    0.61955E-03   -0.34690E-05  5912   0.844E-02    0.122E-01
DAV:  76    -0.664717411894E+03    0.17729E-03   -0.47655E-05  6600   0.339E-02    0.126E-01
DAV:  77    -0.664717118856E+03    0.29304E-03   -0.12768E-05  4720   0.498E-02    0.124E-01
DAV:  78    -0.664719154785E+03   -0.20359E-02   -0.17814E-04  9336   0.203E-01    0.120E-01
DAV:  79    -0.664718754369E+03    0.40042E-03   -0.33301E-05  6312   0.556E-02    0.127E-01
DAV:  80    -0.664716710226E+03    0.20441E-02   -0.25565E-04  9032   0.177E-01    0.146E-01
DAV:  81    -0.664714191012E+03    0.25192E-02   -0.48697E-04 11232   0.217E-01    0.177E-01
DAV:  82    -0.664713251880E+03    0.93913E-03   -0.36005E-04 10784   0.150E-01    0.168E-01
DAV:  83    -0.664713277403E+03   -0.25523E-04   -0.15355E-04  6552   0.481E-02    0.166E-01
DAV:  84    -0.664714266122E+03   -0.98872E-03   -0.31091E-05  5512   0.946E-02    0.177E-01
DAV:  85    -0.664714749106E+03   -0.48298E-03   -0.67077E-05  8264   0.799E-02    0.191E-01
DAV:  86    -0.664715595297E+03   -0.84619E-03   -0.10353E-04  8976   0.768E-02    0.180E-01
DAV:  87    -0.664713894160E+03    0.17011E-02   -0.13822E-04  8384   0.183E-01    0.192E-01
DAV:  88    -0.664714054249E+03   -0.16009E-03   -0.37774E-05  6128   0.361E-02    0.189E-01
DAV:  89    -0.664713668625E+03    0.38562E-03   -0.93923E-06  4296   0.439E-02    0.193E-01
DAV:  90    -0.664713784810E+03   -0.11619E-03   -0.61444E-06  4432   0.414E-02    0.189E-01
DAV:  91    -0.664716191840E+03   -0.24070E-02   -0.29694E-04 10456   0.239E-01    0.187E-01
DAV:  92    -0.664716960764E+03   -0.76892E-03   -0.25915E-04 12104   0.177E-01    0.158E-01
DAV:  93    -0.664718912152E+03   -0.19514E-02   -0.29964E-04 11568   0.185E-01    0.165E-01
DAV:  94    -0.664720096905E+03   -0.11848E-02   -0.19517E-04 11040   0.130E-01    0.181E-01
DAV:  95    -0.664722880257E+03   -0.27834E-02   -0.39956E-04 11008   0.254E-01    0.198E-01
DAV:  96    -0.664726657329E+03   -0.37771E-02   -0.11718E-03 11760   0.358E-01    0.199E-01
DAV:  97    -0.664723870434E+03    0.27869E-02   -0.83549E-04 12040   0.354E-01    0.215E-01
DAV:  98    -0.664722575007E+03    0.12954E-02   -0.22637E-04 10296   0.134E-01    0.224E-01
DAV:  99    -0.664722322071E+03    0.25294E-03   -0.18692E-04  6400   0.522E-02    0.219E-01
DAV: 100    -0.664723259963E+03   -0.93789E-03   -0.38998E-05  5904   0.110E-01    0.229E-01
DAV: 101    -0.664723389495E+03   -0.12953E-03   -0.61821E-05  8352   0.864E-02    0.251E-01
DAV: 102    -0.664723424368E+03   -0.34873E-04   -0.29875E-05  6360   0.774E-02    0.229E-01
DAV: 103    -0.664725189141E+03   -0.17648E-02   -0.21172E-04 10016   0.167E-01    0.220E-01
DAV: 104    -0.664725624226E+03   -0.43509E-03   -0.11367E-04  9480   0.622E-02    0.225E-01
DAV: 105    -0.664726145601E+03   -0.52138E-03   -0.22974E-05  5584   0.505E-02    0.223E-01
DAV: 106    -0.664726360640E+03   -0.21504E-03   -0.33236E-05  5336   0.311E-02    0.226E-01
DAV: 107    -0.664727148203E+03   -0.78756E-03   -0.73192E-05  7960   0.105E-01    0.224E-01
DAV: 108    -0.664727170395E+03   -0.22192E-04   -0.52704E-05  6080   0.293E-02    0.226E-01
DAV: 109    -0.664727247279E+03   -0.76883E-04   -0.22717E-06  3752   0.137E-02    0.224E-01
DAV: 110    -0.664729270998E+03   -0.20237E-02   -0.26442E-04 10328   0.195E-01    0.217E-01
DAV: 111    -0.664730435238E+03   -0.11642E-02   -0.21762E-04 11336   0.129E-01    0.216E-01
DAV: 112    -0.664733348346E+03   -0.29131E-02   -0.66720E-04 11592   0.318E-01    0.191E-01
DAV: 113    -0.664733295834E+03    0.52512E-04   -0.36396E-04  6800   0.726E-02    0.200E-01
DAV: 114    -0.664733251612E+03    0.44222E-04   -0.19133E-05  5440   0.238E-02    0.205E-01
DAV: 115    -0.664733678153E+03   -0.42654E-03   -0.76748E-06  4264   0.450E-02    0.199E-01
DAV: 116    -0.664733309584E+03    0.36857E-03   -0.51870E-06  4056   0.431E-02    0.209E-01
DAV: 117    -0.664736590238E+03   -0.32807E-02   -0.86504E-04 11468   0.346E-01    0.150E-01
DAV: 118    -0.664736604375E+03   -0.14138E-04   -0.26007E-04  7208   0.576E-02    0.155E-01
DAV: 119    -0.664736782381E+03   -0.17801E-03   -0.64623E-06  4242   0.370E-02    0.156E-01
DAV: 120    -0.664736669273E+03    0.11311E-03   -0.62798E-06  4032   0.233E-02    0.157E-01
DAV: 121    -0.664734945210E+03    0.17241E-02   -0.21502E-04  9820   0.183E-01    0.158E-01
DAV: 122    -0.664734108429E+03    0.83678E-03   -0.15410E-04 11048   0.108E-01    0.148E-01
DAV: 123    -0.664733551795E+03    0.55663E-03   -0.59811E-05  7464   0.652E-02    0.150E-01
DAV: 124    -0.664732845876E+03    0.70592E-03   -0.63793E-05  8120   0.707E-02    0.155E-01
DAV: 125    -0.664733821578E+03   -0.97570E-03   -0.50596E-05  6448   0.107E-01    0.147E-01
DAV: 126    -0.664737584296E+03   -0.37627E-02   -0.99759E-04 10700   0.354E-01    0.131E-01
DAV: 127    -0.664740017706E+03   -0.24334E-02   -0.96037E-04 11728   0.262E-01    0.115E-01
DAV: 128    -0.664740381248E+03   -0.36354E-03   -0.34899E-04  8528   0.714E-02    0.120E-01
DAV: 129    -0.664739864362E+03    0.51689E-03   -0.49183E-05  6280   0.755E-02    0.126E-01
DAV: 130    -0.664741473080E+03   -0.16087E-02   -0.10927E-04  7576   0.185E-01    0.129E-01
DAV: 131    -0.664744404516E+03   -0.29314E-02   -0.69869E-04 11460   0.294E-01    0.118E-01
DAV: 132    -0.664746360445E+03   -0.19559E-02   -0.65247E-04 11128   0.204E-01    0.117E-01
DAV: 133    -0.664746606776E+03   -0.24633E-03   -0.26177E-04  7264   0.560E-02    0.120E-01
DAV: 134    -0.664746689800E+03   -0.83024E-04   -0.28841E-05  5616   0.255E-02    0.121E-01
DAV: 135    -0.664746676443E+03    0.13357E-04   -0.41429E-06  4104   0.211E-02    0.122E-01
DAV: 136    -0.664746000226E+03    0.67622E-03   -0.60030E-05  6752   0.130E-01    0.131E-01
DAV: 137    -0.664743816770E+03    0.21835E-02   -0.42008E-04 10974   0.225E-01    0.133E-01
DAV: 138    -0.664743551443E+03    0.26533E-03   -0.19024E-04  8840   0.645E-02    0.131E-01
DAV: 139    -0.664744067699E+03   -0.51626E-03   -0.29800E-05  5794   0.657E-02    0.130E-01
DAV: 140    -0.664745657210E+03   -0.15895E-02   -0.18167E-04  9060   0.169E-01    0.134E-01
DAV: 141    -0.664745537800E+03    0.11941E-03   -0.91738E-05  6726   0.416E-02    0.137E-01
DAV: 142    -0.664743701456E+03    0.18363E-02   -0.23963E-04  9124   0.187E-01    0.141E-01
DAV: 143    -0.664745400050E+03   -0.16986E-02   -0.18221E-04  9348   0.194E-01    0.140E-01
DAV: 144    -0.664745538643E+03   -0.13859E-03   -0.34554E-05  6032   0.323E-02    0.138E-01
DAV: 145    -0.664745523708E+03    0.14935E-04   -0.96190E-06  4328   0.188E-02    0.139E-01
DAV: 146    -0.664745346258E+03    0.17745E-03   -0.15287E-06  3694   0.231E-02    0.142E-01
DAV: 147    -0.664746891163E+03   -0.15449E-02   -0.13076E-04  9064   0.177E-01    0.153E-01
DAV: 148    -0.664749029745E+03   -0.21386E-02   -0.52147E-04 12184   0.265E-01    0.192E-01
DAV: 149    -0.664751337120E+03   -0.23074E-02   -0.64161E-04 11856   0.250E-01    0.215E-01
DAV: 150    -0.664751806914E+03   -0.46979E-03   -0.31806E-04 10632   0.112E-01    0.250E-01
DAV: 151    -0.664755942480E+03   -0.41356E-02   -0.12798E-03 11228   0.448E-01    0.261E-01
DAV: 152    -0.664755340971E+03    0.60151E-03   -0.36686E-04 10592   0.166E-01    0.296E-01
DAV: 153    -0.664755271030E+03    0.69941E-04   -0.10880E-04  6472   0.415E-02    0.293E-01
DAV: 154    -0.664755243388E+03    0.27641E-04   -0.73964E-06  4672   0.151E-02    0.294E-01
DAV: 155    -0.664754814218E+03    0.42917E-03   -0.81170E-06  4280   0.473E-02    0.296E-01
DAV: 156    -0.664754832256E+03   -0.18038E-04   -0.65746E-06  3936   0.333E-02    0.296E-01
DAV: 157    -0.664747326126E+03    0.75061E-02   -0.41426E-03 11846   0.890E-01    0.146E-01
DAV: 158    -0.664747720247E+03   -0.39412E-03   -0.11829E-03  7956   0.137E-01    0.135E-01
DAV: 159    -0.664747887296E+03   -0.16705E-03   -0.11337E-04  8320   0.441E-02    0.137E-01
DAV: 160    -0.664747886016E+03    0.12800E-05   -0.78231E-06  4480   0.143E-02
   1 F= -.66474789E+03 E0= -.66474789E+03  d E =-.129176E-42  mag=    -3.0000
```

This is critic2's table, with the atoms in order of atomic number. Volumes are in bohr³, each of 0.14818 Å³. The last column has the valence electrons in each basin, and the columns cp, ncp and mult, which label the sites, aren't used. Nor are Pop and Lap, the sums of the whole density and its Laplacian, which the cusps spoil.

```
* Integrated atomic properties
# Integrable properties 1 to 4
# Id   cp   ncp   Name  Z   mult     Volume            Pop             Lap          electrons
  1    1    1      F    9   --   9.17133561E+01  9.74770392E+00 -4.01850597E-02  7.75057571E+00
  2    2    2      F    9   --   9.86358264E+01  9.68381597E+00  2.05511960E-01  7.75027160E+00
  3    3    3      F    9   --   1.04713375E+02  9.68685212E+00 -4.07662294E-01  7.75001723E+00
  4    4    4      F    9   --   9.15990524E+01  9.74987549E+00  1.32622709E-01  7.74716191E+00
  5    5    5      F    9   --   9.58231688E+01  9.72479099E+00  1.22743096E+00  7.75510495E+00
  6    6    6      F    9   --   9.91024278E+01  9.92273555E+00 -8.87133712E-02  7.76194423E+00
  7    7    7      F    9   --   9.64845864E+01  9.71534001E+00 -1.26372195E+00  7.75495928E+00
  8    8    8      F    9   --   1.01384903E+02  9.72640819E+00 -5.71097532E-01  7.75855185E+00
  9    9    9      F    9   --   1.07525161E+02  9.70691271E+00  4.43654487E-02  7.74194910E+00
  10   10   10     F    9   --   9.90559196E+01  9.84429141E+00 -6.39821568E-01  7.74128008E+00
  11   11   11     F    9   --   8.88328684E+01  9.81509640E+00 -2.46752161E+00  7.77008859E+00
  12   12   12     F    9   --   1.37393951E+02  9.61596086E+00 -7.73774559E-03  7.70041049E+00
  13   13   13     F    9   --   1.03534071E+02  9.69568334E+00  1.53494923E-01  7.74124846E+00
  14   14   14     F    9   --   9.67713855E+01  9.88094090E+00 -5.74424617E-02  7.76089982E+00
  15   15   15     F    9   --   9.84382109E+01  9.68436802E+00  8.54060903E-02  7.75703512E+00
  16   16   16     F    9   --   1.08269742E+02  9.92104443E+00 -8.84026062E-02  7.76072782E+00
  17   17   17     F    9   --   9.30044695E+01  9.86804305E+00  1.20062616E+00  7.75054270E+00
  18   18   18     F    9   --   1.10277701E+02  9.88298691E+00 -3.34486314E-01  7.76611453E+00
  19   19   19     F    9   --   9.70529402E+01  9.72944732E+00 -3.48305555E-02  7.77091707E+00
  20   20   20     F    9   --   9.73815386E+01  9.69970070E+00  1.11107722E+00  7.75811082E+00
  21   21   21     F    9   --   9.56535736E+01  9.68733948E+00 -1.88751995E-01  7.76212469E+00
  22   22   22     F    9   --   9.53622675E+01  9.81295150E+00 -6.98488811E-02  7.76110254E+00
  23   23   23     F    9   --   1.05264782E+02  9.70899429E+00  2.36171711E-01  7.74832241E+00
  24   24   24     F    9   --   1.17401599E+02  9.66894705E+00 -8.11519283E-02  7.72249176E+00
  25   25   25     F    9   --   1.02616257E+02  9.75190231E+00 -1.36971081E+00  7.76458269E+00
  26   26   26     F    9   --   1.02401360E+02  9.70341427E+00 -8.39343504E-01  7.75160118E+00
  27   27   27     F    9   --   9.70638828E+01  9.75217948E+00  3.56692509E-02  7.74123994E+00
  28   28   28     F    9   --   9.92794077E+01  9.83430000E+00  1.77458731E+00  7.74354240E+00
  29   29   29     Ge   32  --   1.19520908E+02  2.90584194E+01  6.18879751E-02  1.24072409E+01
  30   30   30     Ge   32  --   1.41894255E+02  3.72956396E+01 -2.34986296E+00  1.24559534E+01
  31   31   31     Ge   32  --   1.52922119E+02  2.94567436E+01 -2.74423456E-02  1.24837141E+01
  32   32   32     Ge   32  --   1.34271948E+02  3.64704411E+01  8.53492368E-01  1.24347195E+01
  33   33   33     Np   93  --   1.06853451E+02  9.11531229E+01  4.20804423E+00  1.20468351E+01
  34   34   34     Np   93  --   1.02426435E+02  8.45677758E+01  2.37887566E-01  1.20136307E+01
  35   35   35     Np   93  --   1.03714608E+02  8.63668335E+01 -2.19701591E+00  1.20116481E+01
  36   36   36     Np   93  --   1.02887253E+02  8.40614855E+01  1.69382991E+00  1.20314892E+01
  37   37   37     Np   93  --   1.10664986E+02  8.32273916E+01 -1.37354382E-01  1.20718501E+01
------------------------------------------------------------------------------------------------
  Sum                            3.90719375E+03  8.34879880E+02 -2.89852864E-11  3.27000000E+02
```

critic2 took 7.0 s, reading the grids included, with 16 threads (AMD EPYC).

The basins hold 327.000 of the cell's 327 valence electrons, and fill 578.99 of its 578.99 Å³. An atom's charge is the valence count that the calculation gives it, less the electrons N in its basin. Its radius is that of a sphere of the basin's volume.

The moments are sums of VASP's spin density in soft-edged spheres round the atoms, as large as can be without overlapping (radii Np 0.93 Å). They miss the spin between the spheres, so they can lie below VASP's projected moments.

| Site | Atoms | Fractional position | Valence | N | Charge (e) | Volume (Å³) | Radius (Å) | Moment in a sphere (μB) |
| --- | --- | --- | --- | --- | --- | --- | --- | --- |
| Np1 | 1 | 0.841 0.634 0.386 | 15 | 12.047 | +2.953 | 15.83 | 1.56 | +2.46 |
| Np2 | 1 | 0.249 0.988 0.123 | 15 | 12.014 | +2.986 | 15.18 | 1.54 | -2.46 |
| Np3 | 1 | 0.911 0.969 0.755 | 15 | 12.012 | +2.988 | 15.37 | 1.54 | +2.46 |
| Np4 | 1 | 0.830 0.459 0.909 | 15 | 12.031 | +2.969 | 15.25 | 1.54 | -2.46 |
| Np5 | 1 | 0.358 0.497 0.981 | 15 | 12.072 | +2.928 | 16.40 | 1.58 | -2.46 |
| Ge1 | 1 | 0.316 0.730 0.527 | 14 | 12.407 | +1.593 | 17.71 | 1.62 | 0.00 |
| Ge2 | 1 | 0.157 0.321 0.444 | 14 | 12.456 | +1.544 | 21.03 | 1.71 | 0.00 |
| Ge3 | 1 | 0.453 0.107 0.694 | 14 | 12.484 | +1.516 | 22.66 | 1.76 | 0.00 |
| Ge4 | 1 | 0.724 0.046 0.228 | 14 | 12.435 | +1.565 | 19.90 | 1.68 | 0.00 |
| F1 | 1 | 0.296 0.890 0.360 | 7 | 7.751 | -0.751 | 13.59 | 1.48 | +0.01 |
| F2 | 1 | 0.440 0.981 0.887 | 7 | 7.750 | -0.750 | 14.62 | 1.52 | 0.00 |
| F3 | 1 | 0.287 0.737 0.064 | 7 | 7.750 | -0.750 | 15.52 | 1.55 | +0.01 |
| F4 | 1 | 0.159 0.176 0.282 | 7 | 7.747 | -0.747 | 13.57 | 1.48 | +0.01 |
| F5 | 1 | 0.767 0.995 0.013 | 7 | 7.755 | -0.755 | 14.20 | 1.50 | 0.00 |
| F6 | 1 | 0.474 0.923 0.585 | 7 | 7.762 | -0.762 | 14.69 | 1.52 | 0.00 |
| F7 | 1 | 0.913 0.578 0.135 | 7 | 7.755 | -0.755 | 14.30 | 1.51 | -0.01 |
| F8 | 1 | 0.834 0.527 0.651 | 7 | 7.759 | -0.759 | 15.02 | 1.53 | 0.00 |
| F9 | 1 | 0.786 0.294 0.110 | 7 | 7.742 | -0.742 | 15.93 | 1.56 | +0.01 |
| F10 | 1 | 0.857 0.734 0.869 | 7 | 7.741 | -0.741 | 14.68 | 1.52 | 0.00 |
| F11 | 1 | 0.101 0.646 0.444 | 7 | 7.770 | -0.770 | 13.16 | 1.46 | -0.01 |
| F12 | 1 | 0.620 0.505 0.410 | 7 | 7.700 | -0.700 | 20.36 | 1.69 | -0.02 |
| F13 | 1 | 0.597 0.566 0.056 | 7 | 7.741 | -0.741 | 15.34 | 1.54 | +0.01 |
| F14 | 1 | 0.584 0.352 0.869 | 7 | 7.761 | -0.761 | 14.34 | 1.51 | +0.01 |
| F15 | 1 | 0.829 0.839 0.560 | 7 | 7.757 | -0.757 | 14.59 | 1.52 | -0.01 |
| F16 | 1 | 0.499 0.087 0.180 | 7 | 7.761 | -0.761 | 16.04 | 1.56 | +0.01 |
| F17 | 1 | 0.101 0.991 0.921 | 7 | 7.750 | -0.750 | 13.78 | 1.49 | 0.00 |
| F18 | 1 | 0.118 0.502 0.875 | 7 | 7.766 | -0.766 | 16.34 | 1.57 | +0.01 |
| F19 | 1 | 0.278 0.237 0.990 | 7 | 7.771 | -0.771 | 14.38 | 1.51 | +0.01 |
| F20 | 1 | 0.930 0.239 0.814 | 7 | 7.758 | -0.758 | 14.43 | 1.51 | 0.00 |
| F21 | 1 | 0.006 0.879 0.231 | 7 | 7.762 | -0.762 | 14.17 | 1.50 | +0.01 |
| F22 | 1 | 0.151 0.834 0.665 | 7 | 7.761 | -0.761 | 14.13 | 1.50 | 0.00 |
| F23 | 1 | 0.272 0.456 0.234 | 7 | 7.748 | -0.748 | 15.60 | 1.55 | +0.01 |
| F24 | 1 | 0.455 0.624 0.770 | 7 | 7.723 | -0.723 | 17.40 | 1.61 | +0.02 |
| F25 | 1 | 0.670 0.814 0.281 | 7 | 7.765 | -0.765 | 15.21 | 1.54 | 0.00 |
| F26 | 1 | 0.686 0.106 0.686 | 7 | 7.752 | -0.752 | 15.17 | 1.54 | 0.00 |
| F27 | 1 | 0.036 0.111 0.553 | 7 | 7.741 | -0.741 | 14.38 | 1.51 | -0.01 |
| F28 | 1 | 0.951 0.377 0.391 | 7 | 7.744 | -0.744 | 14.71 | 1.52 | 0.00 |

For an error bar the charges were found again in r²SCAN+U with lighter settings: 500 eV, a 2×1×1 mesh, a grid of 96×100×108 points and no rVV10.

```
* Integrated atomic properties
# Integrable properties 1 to 4
# Id   cp   ncp   Name  Z   mult     Volume            Pop             Lap          electrons
  1    1    1      F    9   --   9.21425100E+01  9.79507136E+00  1.09716405E+00  7.75392456E+00
  2    2    2      F    9   --   9.87561121E+01  9.92465337E+00  3.97562280E-01  7.75356980E+00
  3    3    3      F    9   --   1.04320862E+02  9.67216991E+00 -1.74099369E+00  7.75063599E+00
  4    4    4      F    9   --   9.17551454E+01  9.60653833E+00 -1.59626923E+00  7.74814158E+00
  5    5    5      F    9   --   9.62932197E+01  9.60855011E+00 -3.88084651E-01  7.75840570E+00
  6    6    6      F    9   --   9.93230780E+01  9.65840437E+00 -3.36101512E-02  7.76389038E+00
  7    7    7      F    9   --   9.68116437E+01  9.64352339E+00  1.91925395E-01  7.75887720E+00
  8    8    8      F    9   --   1.01836675E+02  9.81238100E+00  1.51876310E+00  7.76327085E+00
  9    9    9      F    9   --   1.07427769E+02  9.63231235E+00  1.77743876E-01  7.74193101E+00
  10   10   10     F    9   --   9.86843540E+01  9.65677792E+00 -2.21130609E+00  7.74239949E+00
  11   11   11     F    9   --   8.85443697E+01  9.71867776E+00 -2.90788281E+00  7.77021084E+00
  12   12   12     F    9   --   1.37036315E+02  9.53075167E+00 -2.86453665E-01  7.69920691E+00
  13   13   13     F    9   --   1.03157268E+02  9.64177042E+00  2.17096675E-01  7.74153015E+00
  14   14   14     F    9   --   9.63863778E+01  9.99810921E+00 -9.45240976E-02  7.76043641E+00
  15   15   15     F    9   --   9.86017201E+01  9.65866994E+00 -2.32696635E-01  7.75874998E+00
  16   16   16     F    9   --   1.07808690E+02  9.72757488E+00 -4.03497047E-01  7.76060832E+00
  17   17   17     F    9   --   9.30263613E+01  9.70933314E+00 -1.68129182E-01  7.75206167E+00
  18   18   18     F    9   --   1.10339455E+02  9.69153328E+00 -1.67124743E+00  7.76700967E+00
  19   19   19     F    9   --   9.67206632E+01  9.73127927E+00 -4.37560352E-01  7.77184566E+00
  20   20   20     F    9   --   9.72488083E+01  9.86653047E+00  3.42736250E-01  7.75987995E+00
  21   21   21     F    9   --   9.54099788E+01  9.76433286E+00  4.54406550E-02  7.76103723E+00
  22   22   22     F    9   --   9.55234470E+01  9.64294380E+00  2.40414908E-01  7.76279333E+00
  23   23   23     F    9   --   1.05819055E+02  9.69019784E+00  9.01937392E-01  7.75048293E+00
  24   24   24     F    9   --   1.17677269E+02  9.66015969E+00  1.42979886E-01  7.72183112E+00
  25   25   25     F    9   --   1.02701900E+02  9.61244717E+00  2.28460959E-02  7.76500236E+00
  26   26   26     F    9   --   1.02386099E+02  9.73405239E+00  1.37367381E-01  7.75194971E+00
  27   27   27     F    9   --   9.72368913E+01  9.70219510E+00 -1.35501462E+00  7.74308743E+00
  28   28   28     F    9   --   9.90852486E+01  9.70515139E+00 -6.64462796E+00  7.74294423E+00
  29   29   29     Ge   32  --   1.19012062E+02  3.04501105E+01 -1.80617997E-01  1.24041347E+01
  30   30   30     Ge   32  --   1.41825972E+02  5.16210132E+01  9.08701350E+00  1.24536928E+01
  31   31   31     Ge   32  --   1.52758517E+02  2.89500452E+01 -2.11601163E-01  1.24816438E+01
  32   32   32     Ge   32  --   1.34515139E+02  2.87966873E+01 -2.25929846E-01  1.24325717E+01
  33   33   33     Np   93  --   1.07014424E+02  8.28829639E+01  2.00869539E+00  1.20446308E+01
  34   34   34     Np   93  --   1.02606882E+02  8.88730481E+01  2.52930385E+00  1.20071570E+01
  35   35   35     Np   93  --   1.03840577E+02  8.28712133E+01 -5.46575953E-01  1.20070000E+01
  36   36   36     Np   93  --   1.02848178E+02  9.06251731E+01  2.14964722E+00  1.20248960E+01
  37   37   37     Np   93  --   1.10710709E+02  8.34323166E+01  1.27984679E-01  1.20685513E+01
------------------------------------------------------------------------------------------------
  Sum                            3.90719375E+03  8.40298663E+02 -1.99167072E-11  3.26999993E+02
```

critic2 took 3.6 s, reading the grids included, with 16 threads (Intel(R) Xeon(R) Processor).

The error bar is the size of the change in each element's mean. It covers the settings, but neither the functional nor the choice of how to divide space.

| Element | First run (e) | Lighter settings (e) | ± |
| --- | --- | --- | --- |
| Np | +2.965 | +2.970 | 0.005 |
| Ge | +1.555 | +1.557 | 0.002 |
| F | -0.752 | -0.753 | 0.001 |

Hirshfeld's rule divides space otherwise. It shares the density at each point among the atoms in proportion to their free, neutral densities, and usually gives smaller charges. Here it was applied to the smooth valence density of the first run.

```
* Integrated atomic properties
# Integrable properties 1 to 4
# Id   cp   ncp   Name  Z   mult     Volume            Pop             Lap          electrons
  1    1    1      F    9   --   6.10723426E+01  9.19712028E+00 -2.32854433E+00  7.20349796E+00
  2    2    2      F    9   --   6.46781276E+01  9.12862935E+00 -2.27035271E+00  7.20077287E+00
  3    3    3      F    9   --   6.40076447E+01  9.15785954E+00 -2.34670930E+00  7.21722930E+00
  4    4    4      F    9   --   6.02527405E+01  9.19165696E+00 -2.34332869E+00  7.19322411E+00
  5    5    5      F    9   --   6.30980335E+01  9.16999981E+00 -2.28348806E+00  7.20574217E+00
  6    6    6      F    9   --   6.56895713E+01  9.35920298E+00 -2.21981519E+00  7.20781687E+00
  7    7    7      F    9   --   6.28943252E+01  9.20126189E+00 -2.25332236E+00  7.23778410E+00
  8    8    8      F    9   --   6.46737794E+01  9.21421735E+00 -2.25269571E+00  7.24342176E+00
  9    9    9      F    9   --   6.80818742E+01  9.21133098E+00 -2.15370811E+00  7.24439279E+00
  10   10   10     F    9   --   6.30355157E+01  9.33139085E+00 -2.29746231E+00  7.22458042E+00
  11   11   11     F    9   --   5.92079642E+01  9.27267553E+00 -2.34046566E+00  7.22846197E+00
  12   12   12     F    9   --   8.78289540E+01  9.19095114E+00 -1.79853241E+00  7.27100069E+00
  13   13   13     F    9   --   6.65520918E+01  9.18187713E+00 -2.24766994E+00  7.22388471E+00
  14   14   14     F    9   --   6.28602694E+01  9.35650855E+00 -2.29727817E+00  7.23359881E+00
  15   15   15     F    9   --   6.36780806E+01  9.16781925E+00 -2.26456404E+00  7.23728698E+00
  16   16   16     F    9   --   6.68510841E+01  9.37185781E+00 -2.28391523E+00  7.21511524E+00
  17   17   17     F    9   --   6.01899971E+01  9.34395341E+00 -2.34969581E+00  7.22258832E+00
  18   18   18     F    9   --   6.67333528E+01  9.35688920E+00 -2.29961105E+00  7.23695802E+00
  19   19   19     F    9   --   6.20580820E+01  9.20893502E+00 -2.28063001E+00  7.24787495E+00
  20   20   20     F    9   --   6.32484247E+01  9.18815298E+00 -2.24448244E+00  7.24326432E+00
  21   21   21     F    9   --   6.28703907E+01  9.17264939E+00 -2.24212028E+00  7.24524936E+00
  22   22   22     F    9   --   6.21793987E+01  9.25301501E+00 -2.32659273E+00  7.20575889E+00
  23   23   23     F    9   --   6.63262089E+01  9.19187066E+00 -2.23536648E+00  7.23074452E+00
  24   24   24     F    9   --   7.36244388E+01  9.20111492E+00 -2.02452411E+00  7.25102509E+00
  25   25   25     F    9   --   6.69879965E+01  9.21442786E+00 -2.22690258E+00  7.22950563E+00
  26   26   26     F    9   --   6.53688412E+01  9.13951551E+00 -2.31994042E+00  7.19353631E+00
  27   27   27     F    9   --   6.41690850E+01  9.23711601E+00 -2.23607326E+00  7.22581039E+00
  28   28   28     F    9   --   6.64960691E+01  9.27603527E+00 -2.24870350E+00  7.19193946E+00
  29   29   29     Ge   32  --   1.85134071E+02  3.01585618E+01  4.53789789E+00  1.34890933E+01
  30   30   30     Ge   32  --   1.99753602E+02  3.83701423E+01  4.29586845E+00  1.35089948E+01
  31   31   31     Ge   32  --   2.09321865E+02  3.05074428E+01  4.10013430E+00  1.35103032E+01
  32   32   32     Ge   32  --   1.99643027E+02  3.75520048E+01  4.39073520E+00  1.34969997E+01
  33   33   33     Np   93  --   2.58364028E+02  9.32461001E+01  9.12537739E+00  1.41559151E+01
  34   34   34     Np   93  --   2.49227552E+02  8.66718447E+01  9.31554466E+00  1.41346476E+01
  35   35   35     Np   93  --   2.52214372E+02  8.84662323E+01  9.31118408E+00  1.41273341E+01
  36   36   36     Np   93  --   2.51301770E+02  8.61565238E+01  9.17151870E+00  1.41409557E+01
  37   37   37     Np   93  --   2.77518774E+02  8.52629925E+01  8.76823421E+00  1.41236904E+01
------------------------------------------------------------------------------------------------
  Sum                            3.90719375E+03  8.34879880E+02  3.38324924E-11  3.27000000E+02
```

critic2 took 15.6 s, reading the grids included, with 16 threads (AMD EPYC).

| Element | Valence | Mean N | Hirshfeld charge (e) | Bader charge (e) |
| --- | --- | --- | --- | --- |
| Np | 15 | 14.137 | +0.863 | +2.965 |
| Ge | 14 | 13.501 | +0.499 | +1.555 |
| F | 7 | 7.225 | -0.225 | -0.752 |

The nominal charges are oxidation states that were assumed with the composition, and not calculated, so they need not be this structure's. Against them the mean Bader charges are Np +2.96 for +4 (74%), Ge +1.55 for +2 (78%) and F -0.75 for -1 (75%).

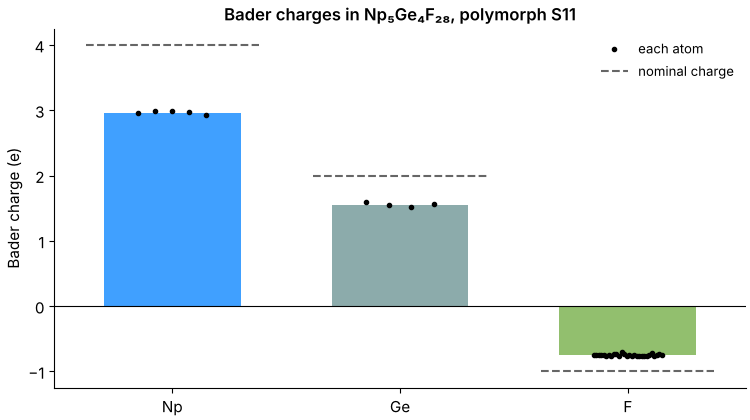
The Bader charge of each atom (dots) and each element's mean (bars), with the assumed nominal charges (dashed).

Neighbours are pairs with no third atom in the sphere that they span, and within 1.2 times either atom's nearest distance, with each distance scaled by the two covalent radii. A contact with under a fifth of the density of the densest one between the same elements is left out, as is one whose line dips twice. Along each pair's straight line the density of all electrons was interpolated, and its least value found. That lies close to the bond critical point of an unbent bond. It is low where closed shells touch, and higher where electrons are shared. Its place divides the distance into two radii.

| Pair | Distance (Å) | In the cell | Least density (e/Å³) | First radius (Å) | Second radius (Å) |
| --- | --- | --- | --- | --- | --- |
| Ge2–F28 | 1.859 | 1 | 0.748 | 0.89 | 0.97 |
| Ge3–F6 | 1.863 | 1 | 0.739 | 0.89 | 0.97 |
| Ge3–F26 | 1.877 | 1 | 0.705 | 0.90 | 0.98 |
| Ge3–F2 | 1.894 | 1 | 0.685 | 0.91 | 0.98 |
| Ge4–F5 | 1.899 | 1 | 0.671 | 0.91 | 0.99 |
| Ge2–F4 | 1.904 | 1 | 0.653 | 0.91 | 0.99 |
| Ge1–F22 | 1.923 | 1 | 0.635 | 0.92 | 1.00 |
| Ge1–F1 | 1.933 | 1 | 0.616 | 0.93 | 1.01 |
| Ge4–F16 | 1.961 | 1 | 0.583 | 0.94 | 1.02 |
| Ge4–F25 | 2.021 | 1 | 0.523 | 0.97 | 1.05 |
| Ge1–F11 | 2.092 | 1 | 0.436 | 1.03 | 1.07 |
| Ge2–F27 | 2.115 | 1 | 0.409 | 1.04 | 1.08 |
| Ge2–F23 | 2.154 | 1 | 0.378 | 1.06 | 1.10 |
| Ge1–F6 | 2.180 | 1 | 0.357 | 1.09 | 1.09 |
| Np1–F12 | 2.058 | 1 | 0.891 | 1.13 | 0.93 |
| Np5–F24 | 2.085 | 1 | 0.829 | 1.15 | 0.94 |
| Np4–F9 | 2.139 | 1 | 0.728 | 1.18 | 0.96 |
| Np3–F27 | 2.160 | 1 | 0.685 | 1.21 | 0.95 |
| Np3–F10 | 2.175 | 1 | 0.649 | 1.20 | 0.98 |
| Np5–F23 | 2.184 | 1 | 0.622 | 1.20 | 0.98 |
| Np5–F13 | 2.204 | 1 | 0.608 | 1.21 | 0.99 |
| Np4–F20 | 2.207 | 1 | 0.584 | 1.21 | 0.99 |
| Np2–F21 | 2.209 | 1 | 0.594 | 1.21 | 0.99 |
| Np1–F7 | 2.212 | 1 | 0.593 | 1.22 | 1.00 |
| Np2–F4 | 2.222 | 1 | 0.560 | 1.22 | 1.00 |
| Np2–F1 | 2.226 | 1 | 0.546 | 1.22 | 1.00 |
| Np2–F3 | 2.226 | 1 | 0.568 | 1.22 | 1.00 |
| Np3–F15 | 2.226 | 1 | 0.562 | 1.22 | 1.00 |
| Np2–F17 | 2.227 | 1 | 0.567 | 1.22 | 1.00 |
| Np1–F11 | 2.232 | 1 | 0.578 | 1.25 | 0.98 |
| Np4–F8 | 2.240 | 1 | 0.546 | 1.23 | 1.01 |
| Np3–F17 | 2.242 | 1 | 0.548 | 1.23 | 1.01 |
| Np4–F14 | 2.250 | 1 | 0.536 | 1.24 | 1.01 |
| Np5–F18 | 2.257 | 1 | 0.541 | 1.26 | 0.99 |
| Np5–F3 | 2.258 | 1 | 0.511 | 1.24 | 1.02 |
| Np5–F19 | 2.281 | 1 | 0.517 | 1.28 | 1.00 |
| Np2–F16 | 2.303 | 1 | 0.474 | 1.27 | 1.04 |
| Np1–F25 | 2.311 | 1 | 0.468 | 1.27 | 1.04 |
| Np3–F26 | 2.312 | 1 | 0.458 | 1.29 | 1.02 |
| Np4–F18 | 2.326 | 1 | 0.445 | 1.28 | 1.05 |
| Np3–F22 | 2.332 | 1 | 0.420 | 1.28 | 1.05 |
| Np2–F19 | 2.333 | 1 | 0.433 | 1.28 | 1.05 |
| Np4–F10 | 2.337 | 1 | 0.433 | 1.29 | 1.05 |
| Np4–F13 | 2.341 | 1 | 0.437 | 1.29 | 1.05 |
| Np1–F15 | 2.347 | 1 | 0.420 | 1.29 | 1.06 |
| Np5–F14 | 2.349 | 1 | 0.428 | 1.29 | 1.06 |
| Np3–F5 | 2.361 | 1 | 0.392 | 1.30 | 1.06 |
| Np1–F28 | 2.365 | 1 | 0.396 | 1.30 | 1.06 |
| Np2–F2 | 2.365 | 1 | 0.399 | 1.30 | 1.06 |
| Np3–F20 | 2.376 | 1 | 0.390 | 1.31 | 1.07 |
| Np1–F8 | 2.377 | 1 | 0.386 | 1.31 | 1.07 |
| Np4–F7 | 2.396 | 1 | 0.364 | 1.32 | 1.08 |
| Np1–F21 | 2.632 | 1 | 0.206 | 1.45 | 1.18 |

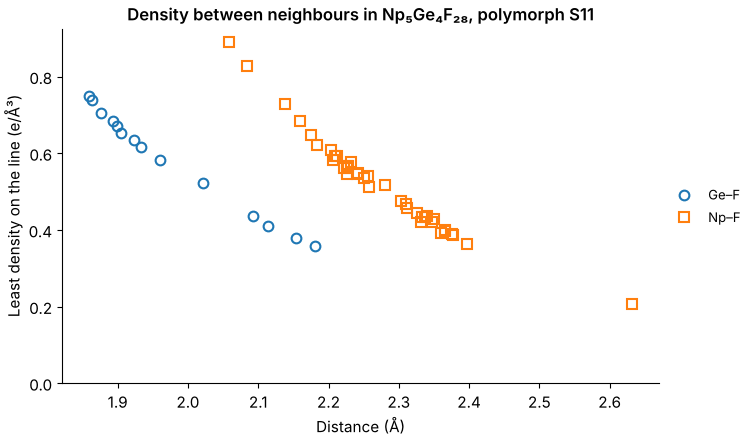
The least electron density on the straight line between each pair of neighbours, against their distance.

This is the density in e/Å³ along the densest contact of each pair of elements, against the share of the way from the first atom to the second.

| Share | Ge–F, 1.86 Å | Np–F, 2.06 Å |
| --- | --- | --- |
| 0.15 | 55.9 | 66.3 |
| 0.20 | 24.5 | 29.9 |
| 0.25 | 9.6 | 12.1 |
| 0.30 | 3.88 | 5.59 |
| 0.35 | 1.78 | 3.2 |
| 0.40 | 1.03 | 2.04 |
| 0.45 | 0.779 | 1.37 |
| 0.50 | 0.76 | 1.01 |
| 0.55 | 0.895 | 0.891 |
| 0.60 | 1.2 | 0.997 |
| 0.65 | 1.77 | 1.37 |
| 0.70 | 2.72 | 2.13 |
| 0.75 | 4.28 | 3.47 |
| 0.80 | 6.68 | 5.75 |
| 0.85 | 9.88 | 9.14 |

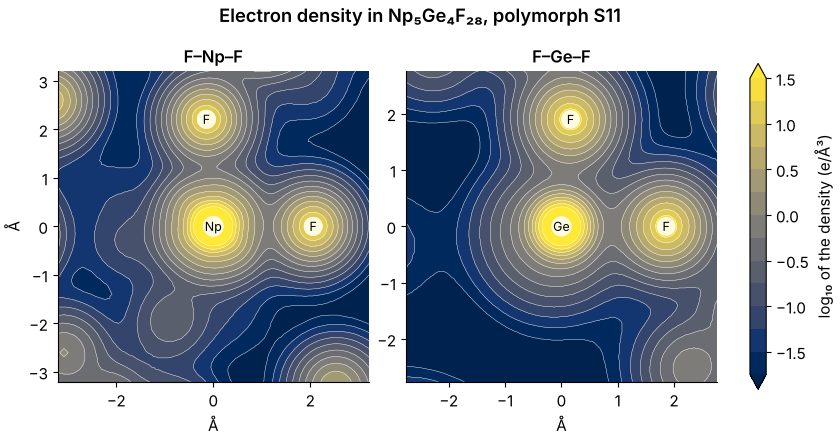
The density of all electrons in planes through F–Np–F and F–Ge–F, with contours a quarter of a decade apart. Atoms within 0.35 Å of a plane are labelled.

The electron localisation function, ELF, is near 1 where electrons pair, 0.5 in a uniform gas, and near 0 between closed shells. It was found from the smooth valence orbitals, as the mean of the two spins', on a grid of 50×54×54 points, so it is only qualitative near a nucleus, and means nothing inside the cores. These are its values along the same lines.

| Share | Ge–F | Np–F |
| --- | --- | --- |
| 0.25 | 0.04 | 0.76 |
| 0.30 | 0.09 | 0.77 |
| 0.35 | 0.15 | 0.74 |
| 0.40 | 0.19 | 0.64 |
| 0.45 | 0.23 | 0.47 |
| 0.50 | 0.32 | 0.31 |
| 0.55 | 0.49 | 0.25 |
| 0.60 | 0.66 | 0.37 |
| 0.65 | 0.77 | 0.59 |
| 0.70 | 0.81 | 0.76 |
| 0.75 | 0.79 | 0.81 |

| Pair | Mean ELF where the density is least |
| --- | --- |
| Ge–F | 0.23 |
| Np–F | 0.15 |

Its maxima above 0.6 that lie over 0.45 Å from every nucleus mark bonding pairs, lone pairs, or the closed outer shell of an anion or a cation. One this close to a heavy atom can lie inside its core. In a void with almost no density the function is unreliable. Those over 0.5 Å beyond the nearest atom's covalent radius aren't listed. This is the highest beside each site.

| Nearest site | ELF | Fractional position | Distance (Å) | Next nearest | Its distance (Å) |
| --- | --- | --- | --- | --- | --- |
| Ge4 | 0.95 | 0.760 0.111 0.370 | 1.42 | F9 | 2.61 |
| Ge2 | 0.94 | 0.260 0.370 0.556 | 1.42 | F23 | 2.78 |
| Ge3 | 0.94 | 0.360 0.241 0.685 | 1.38 | F19 | 2.59 |
| Ge1 | 0.90 | 0.380 0.593 0.519 | 1.29 | F12 | 2.20 |
| Np5 | 0.86 | 0.400 0.574 0.000 | 0.77 | F13 | 1.73 |
| Np1 | 0.86 | 0.800 0.630 0.315 | 0.73 | F7 | 1.75 |
| Np4 | 0.86 | 0.900 0.500 0.852 | 0.76 | F18 | 1.80 |
| F6 | 0.86 | 0.520 0.889 0.611 | 0.54 | Ge3 | 2.07 |
| F28 | 0.86 | 0.900 0.333 0.407 | 0.55 | Ge2 | 2.15 |
| F26 | 0.86 | 0.700 0.167 0.685 | 0.53 | Ge3 | 2.04 |
| Np3 | 0.86 | 0.940 0.907 0.704 | 0.72 | F15 | 1.74 |
| F2 | 0.86 | 0.460 0.926 0.870 | 0.52 | Ge3 | 2.09 |
| F16 | 0.85 | 0.520 0.130 0.130 | 0.55 | Ge4 | 2.08 |
| F22 | 0.85 | 0.180 0.833 0.722 | 0.57 | Ge1 | 2.11 |
| F5 | 0.85 | 0.720 0.944 0.019 | 0.57 | Ge4 | 2.03 |
| F13 | 0.85 | 0.620 0.611 0.093 | 0.55 | F7 | 2.47 |
| F25 | 0.85 | 0.640 0.778 0.241 | 0.55 | Ge4 | 2.36 |
| F27 | 0.85 | 0.040 0.074 0.500 | 0.57 | F4 | 2.10 |
| F1 | 0.85 | 0.320 0.944 0.389 | 0.58 | Ge1 | 2.10 |
| F4 | 0.85 | 0.120 0.204 0.241 | 0.55 | Ge2 | 2.10 |
| Np2 | 0.85 | 0.260 0.019 0.204 | 0.77 | F4 | 1.70 |
| F9 | 0.85 | 0.760 0.315 0.167 | 0.54 | Ge4 | 2.31 |
| F23 | 0.85 | 0.280 0.519 0.259 | 0.59 | F11 | 2.32 |
| F12 | 0.85 | 0.560 0.481 0.407 | 0.53 | Np1 | 2.57 |
| F24 | 0.85 | 0.520 0.630 0.741 | 0.55 | Np5 | 2.47 |
| F14 | 0.85 | 0.580 0.315 0.815 | 0.58 | F26 | 2.26 |
| F15 | 0.85 | 0.820 0.889 0.519 | 0.55 | Np3 | 2.38 |
| F19 | 0.85 | 0.280 0.222 0.926 | 0.57 | F17 | 2.42 |
| F10 | 0.85 | 0.860 0.759 0.926 | 0.54 | Np3 | 2.23 |
| F7 | 0.85 | 0.940 0.630 0.093 | 0.58 | F10 | 2.25 |
| F11 | 0.85 | 0.140 0.630 0.389 | 0.56 | Ge1 | 2.16 |
| F18 | 0.85 | 0.140 0.481 0.815 | 0.56 | Np5 | 2.42 |
| F20 | 0.85 | 0.000 0.241 0.796 | 0.56 | F27 | 2.39 |
| F8 | 0.84 | 0.820 0.463 0.648 | 0.56 | Np4 | 2.24 |
| F21 | 0.84 | 0.960 0.889 0.185 | 0.58 | Ge4 | 2.35 |
| F3 | 0.84 | 0.240 0.704 0.111 | 0.57 | Np5 | 2.28 |
| F17 | 0.84 | 0.140 0.019 0.870 | 0.54 | Np3 | 2.26 |

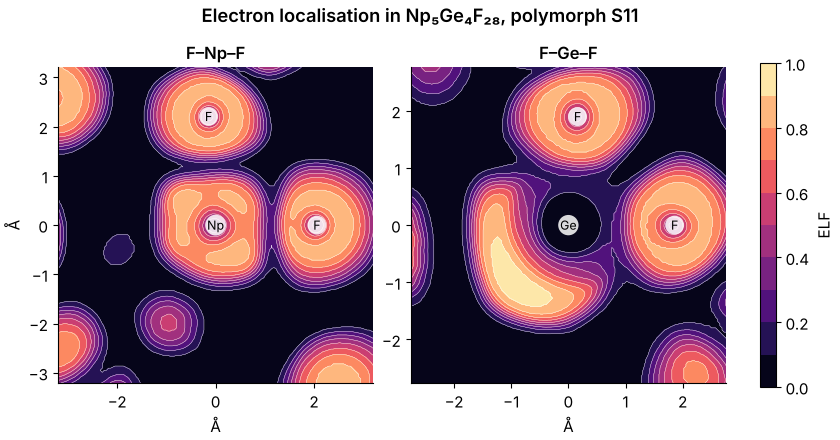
The electron localisation function of the valence electrons in planes through F–Np–F and F–Ge–F. Atoms within 0.35 Å of a plane are labelled, and values inside their cores mean nothing. Any specks or ragged edges where the density is low are numerical noise.

VASP averages an electron's electrostatic energy in the smooth density over a small sphere round each nucleus. Between atoms of one element, a lower energy tends to bind the core electrons more tightly. It isn't a core level, which also feels exchange and correlation, and the true shape of the atom's own shells inside its sphere. So calculated core levels can split by more or less. These are VASP's values in eV, with the atoms in order of atomic number.

```
 average (electrostatic) potential at core
       1-120.2273       2-120.1172       3-120.1848       4-120.4151       5-119.8763
       6-119.7971       7-119.3792       8-119.4092       9-119.0970      10-119.8274
      11-119.5721      12-118.7922      13-119.6127      14-119.6479      15-119.6732
      16-119.9756      17-120.2242      18-119.8840      19-119.6675      20-119.5775
      21-119.3472      22-120.0653      23-119.6092      24-119.1559      25-119.4199
      26-120.3291      27-119.7484      28-120.0517      29 -36.6148      30 -36.7597
      31 -36.7485      32 -36.4939      33-111.8564      34-112.3136      35-112.2655
      36-111.9231      37-111.8292
```

| Site | Energy at the core (eV) | Below the element's mean (eV) | Madelung potential of the Bader charges (V) | Of the nominal charges (V) |
| --- | --- | --- | --- | --- |
| Np1 | -111.856 | -0.18 | -25.74 | -34.74 |
| Np2 | -112.314 | +0.28 | -26.38 | -35.16 |
| Np3 | -112.266 | +0.23 | -26.38 | -35.22 |
| Np4 | -111.923 | -0.11 | -25.49 | -33.99 |
| Np5 | -111.829 | -0.21 | -24.50 | -33.05 |
| Ge1 | -36.615 | -0.04 | -16.70 | -21.66 |
| Ge2 | -36.760 | +0.11 | -15.29 | -20.20 |
| Ge3 | -36.748 | +0.09 | -15.42 | -20.45 |
| Ge4 | -36.494 | -0.16 | -17.16 | -22.36 |
| F1 | -120.227 | +0.49 | +7.97 | +10.27 |
| F2 | -120.117 | +0.38 | +7.35 | +9.86 |
| F3 | -120.185 | +0.45 | +9.15 | +12.49 |
| F4 | -120.415 | +0.68 | +8.35 | +11.02 |
| F5 | -119.876 | +0.14 | +6.99 | +9.17 |
| F6 | -119.797 | +0.06 | +6.87 | +8.61 |
| F7 | -119.379 | -0.36 | +8.37 | +11.42 |
| F8 | -119.409 | -0.33 | +9.24 | +12.41 |
| F9 | -119.097 | -0.64 | +7.72 | +10.39 |
| F10 | -119.827 | +0.09 | +8.70 | +11.94 |
| F11 | -119.572 | -0.17 | +8.94 | +11.57 |
| F12 | -118.792 | -0.95 | +7.59 | +10.45 |
| F13 | -119.613 | -0.13 | +8.79 | +12.09 |
| F14 | -119.648 | -0.09 | +9.77 | +13.24 |
| F15 | -119.673 | -0.07 | +8.80 | +11.74 |
| F16 | -119.976 | +0.24 | +7.65 | +9.92 |
| F17 | -120.224 | +0.49 | +9.53 | +12.89 |
| F18 | -119.884 | +0.15 | +10.31 | +14.00 |
| F19 | -119.668 | -0.07 | +9.89 | +13.37 |
| F20 | -119.578 | -0.16 | +9.29 | +12.52 |
| F21 | -119.347 | -0.39 | +8.20 | +10.92 |
| F22 | -120.065 | +0.33 | +8.10 | +10.42 |
| F23 | -119.609 | -0.13 | +8.67 | +11.64 |
| F24 | -119.156 | -0.58 | +8.47 | +11.63 |
| F25 | -119.420 | -0.32 | +7.43 | +9.56 |
| F26 | -120.329 | +0.59 | +7.99 | +10.59 |
| F27 | -119.748 | +0.01 | +8.38 | +11.08 |
| F28 | -120.052 | +0.31 | +7.76 | +10.24 |

The Madelung potentials are Ewald sums over point charges at the other nuclei. A higher one binds electrons more tightly, but it leaves out the atom's own charge and the shapes of its neighbours, so it need not follow small shifts. Their energy, E = ½ Σ qV, is -8.91 eV per atom with the Bader charges and -15.86 with the nominal ones.

## Thermal expansion and heat capacity of polymorph S11

The potential here is PET-OMat (pet-omat-s v1.0.0), an open one that learned PBE and covers these elements. It has no spin–orbit coupling, and no bar covers that. Np is given a mass of 237.05, and the heat and damage of radioactive decay are left out.

A harmonic crystal doesn't expand. A real one does because its frequencies change with strain, so that straining it can lower the phonons' free energy at the cost of some elastic energy. Two routes are taken. The first expands to first order about the static structure, which gives every direction. The second finds the least of the free energy over several volumes, which also gives the bulk modulus against temperature, but it keeps the static shape of the cell at each volume. Neither includes the change of frequency that the phonons' own amplitudes bring.

### Polymorph S11

The structure (P1, 37 atoms) was taken from DFT and relaxed again in PET-OMat, since phonons need a structure at rest in the forces that are used. Its volume went from 15.648 to 17.190 Å³ per atom, a change of 9.9%, and the furthest that an atom moved within the cell was 1.098 Å. The conventional cell is then a = 8.473, b = 8.618 and c = 8.750 Å, with α = 90.3°, β = 95.4° and γ = 89.1°.

The force constants come from moving each of the 37 atoms of the primitive cell by ±0.02 Å along three axes, in a supercell of 333 atoms whose shortest repeat is 19.3 Å. On a mesh of 8×8×8 wave vectors, which avoids Γ, the frequencies reach 16.64 THz and average 6.23 THz. The lowest is 0.21 THz, so none is imaginary.

The mesh's modes are spread as follows, per atom of the crystal. Each mode is divided among the elements by their shares of its kinetic energy.

| Frequency (THz) | All | F | Ge | Np |
| --- | --- | --- | --- | --- |
| 0.00 to 0.55 | 0.0069 | 0.0020 | 0.0010 | 0.0038 |
| 0.55 to 1.11 | 0.0979 | 0.0383 | 0.0185 | 0.0411 |
| 1.11 to 1.66 | 0.1497 | 0.0662 | 0.0311 | 0.0525 |
| 1.66 to 2.22 | 0.1820 | 0.1005 | 0.0328 | 0.0487 |
| 2.22 to 2.77 | 0.1785 | 0.1058 | 0.0285 | 0.0443 |
| 2.77 to 3.33 | 0.1831 | 0.1198 | 0.0275 | 0.0358 |
| 3.33 to 3.88 | 0.1959 | 0.1353 | 0.0283 | 0.0323 |
| 3.88 to 4.44 | 0.1940 | 0.1407 | 0.0247 | 0.0287 |
| 4.44 to 4.99 | 0.1874 | 0.1381 | 0.0205 | 0.0287 |
| 4.99 to 5.55 | 0.1656 | 0.1261 | 0.0181 | 0.0214 |
| 5.55 to 6.10 | 0.1363 | 0.1109 | 0.0102 | 0.0152 |
| 6.10 to 6.66 | 0.1504 | 0.1284 | 0.0103 | 0.0117 |
| 6.66 to 7.21 | 0.1135 | 0.1007 | 0.0074 | 0.0054 |
| 7.21 to 7.76 | 0.1286 | 0.1123 | 0.0100 | 0.0062 |
| 7.76 to 8.32 | 0.1141 | 0.1050 | 0.0043 | 0.0049 |
| 8.32 to 8.87 | 0.0884 | 0.0830 | 0.0026 | 0.0028 |
| 8.87 to 9.43 | 0.1060 | 0.0964 | 0.0062 | 0.0034 |
| 9.43 to 9.98 | 0.0599 | 0.0545 | 0.0038 | 0.0015 |
| 9.98 to 10.54 | 0.0868 | 0.0770 | 0.0077 | 0.0021 |
| 10.54 to 11.09 | 0.0891 | 0.0809 | 0.0055 | 0.0027 |
| 11.09 to 11.65 | 0.0782 | 0.0707 | 0.0056 | 0.0020 |
| 11.65 to 12.20 | 0.0379 | 0.0327 | 0.0047 | 0.0006 |
| 12.20 to 12.76 | 0.0284 | 0.0262 | 0.0015 | 0.0007 |
| 12.76 to 13.31 | 0.0447 | 0.0415 | 0.0019 | 0.0012 |
| 13.31 to 13.87 | 0.0345 | 0.0323 | 0.0015 | 0.0007 |
| 13.87 to 14.42 | 0.0276 | 0.0256 | 0.0014 | 0.0005 |
| 14.42 to 14.98 | 0.0603 | 0.0537 | 0.0040 | 0.0026 |
| 14.98 to 15.53 | 0.0473 | 0.0415 | 0.0036 | 0.0022 |
| 16.08 to 16.64 | 0.0270 | 0.0241 | 0.0011 | 0.0018 |

#### Heat capacity and entropy

With x = hν/kT, a mode adds k·x²eˣ/(eˣ − 1)² to the heat capacity, k[x/(eˣ − 1) − ln(1 − e⁻ˣ)] to the entropy, and hν/2 + kT ln(1 − e⁻ˣ) to the free energy. These are averaged over the mesh, and given per atom. The mean square frequency is 53.52 THz², which corresponds to a Debye temperature of (h/k)·√(5⟨ν²⟩/3) = 453 K.

| T (K) | Free energy (meV) | Energy (meV) | Entropy (k) | Cv (k) | Cv (J/(g K)) |
| --- | --- | --- | --- | --- | --- |
| 0 | 38.66 | 38.66 | 0.0000 | 0.0000 | 0.0000 |
| 30 | 38.49 | 39.03 | 0.2114 | 0.4067 | 0.0623 |
| 40 | 38.24 | 39.48 | 0.3574 | 0.6188 | 0.0948 |
| 50 | 37.87 | 40.10 | 0.5179 | 0.8263 | 0.1266 |
| 75 | 36.30 | 42.39 | 0.9431 | 1.2858 | 0.1970 |
| 100 | 33.81 | 45.57 | 1.3649 | 1.6490 | 0.2527 |
| 125 | 30.43 | 49.44 | 1.7642 | 1.9277 | 0.2954 |
| 150 | 26.23 | 53.83 | 2.1353 | 2.1397 | 0.3279 |
| 200 | 15.57 | 63.72 | 2.7935 | 2.4247 | 0.3715 |
| 250 | 2.29 | 74.56 | 3.3545 | 2.5955 | 0.3977 |
| 300 | −13.23 | 85.99 | 3.8379 | 2.7030 | 0.4142 |
| 350 | −30.69 | 97.80 | 4.2603 | 2.7739 | 0.4250 |
| 400 | −49.87 | 109.86 | 4.6340 | 2.8227 | 0.4325 |
| 450 | −70.57 | 122.11 | 4.9686 | 2.8576 | 0.4379 |
| 500 | −92.64 | 134.48 | 5.2711 | 2.8832 | 0.4418 |
| 600 | −140.40 | 159.48 | 5.8001 | 2.9176 | 0.4471 |
| 700 | −192.38 | 184.72 | 6.2515 | 2.9388 | 0.4503 |
| 800 | −247.98 | 210.11 | 6.6449 | 2.9529 | 0.4525 |
| 900 | −306.77 | 235.60 | 6.9933 | 2.9626 | 0.4539 |
| 1000 | −368.41 | 261.16 | 7.3059 | 2.9696 | 0.4550 |

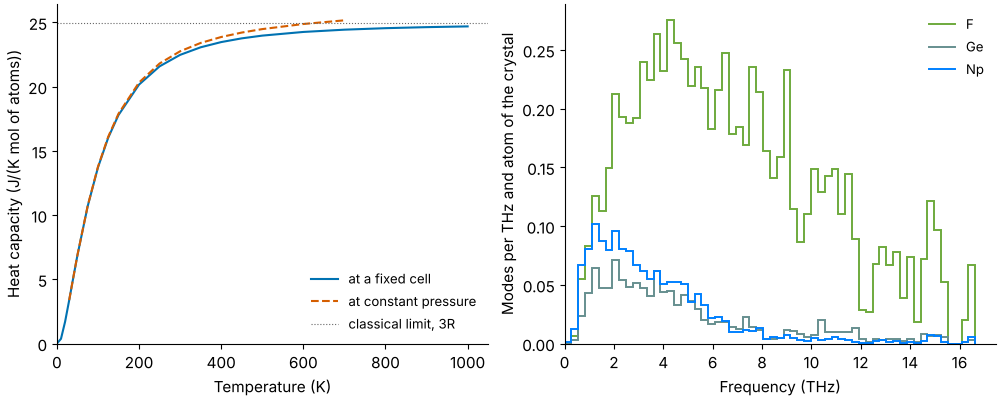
The lattice's heat capacity in S11 (left), and the density of the phonons from which it comes, divided among the elements by their shares of each mode's kinetic energy (right). The curve at constant pressure ends before the strain from warming passes 1.7% in the mean or 3% in one direction.

#### Stiffness

The cell was strained by ±0.6% in each of the six Voigt directions, with shears as engineering strains, and its atoms were relaxed each time. x, y and z are the Cartesian axes in which the conventional cell's unit vectors are a = (−1.000, 0.001, 0.000), b = (−0.016, −1.000, 0.000), c = (0.094, 0.004, 0.996). Stresses are in GPa, and positive in tension.

| Strain | xx | yy | zz | yz | xz | xy | Energy (meV/atom) | Largest shift (Å) |
| --- | --- | --- | --- | --- | --- | --- | --- | --- |
| +xx | 0.470 | 0.078 | 0.055 | 0.014 | 0.003 | 0.007 | 0.152 | 0.026 |
| −xx | −0.491 | −0.080 | −0.045 | −0.018 | −0.005 | −0.007 | 0.157 | 0.030 |
| +yy | 0.078 | 0.425 | 0.129 | −0.023 | 0.007 | −0.018 | 0.137 | 0.033 |
| −yy | −0.080 | −0.456 | −0.135 | 0.025 | −0.013 | 0.018 | 0.145 | 0.029 |
| +zz | 0.043 | 0.127 | 0.345 | 0.009 | 0.015 | 0.001 | 0.111 | 0.051 |
| −zz | −0.054 | −0.139 | −0.350 | 0.001 | −0.012 | −0.001 | 0.112 | 0.041 |
| +yz | 0.014 | −0.025 | 0.010 | 0.101 | −0.006 | 0.008 | 0.033 | 0.028 |
| −yz | −0.016 | 0.020 | −0.001 | −0.097 | 0.003 | −0.006 | 0.032 | 0.028 |
| +xz | 0.004 | 0.007 | 0.013 | −0.003 | 0.078 | 0.003 | 0.025 | 0.021 |
| −xz | −0.005 | −0.016 | −0.014 | 0.005 | −0.079 | −0.001 | 0.026 | 0.015 |
| +xy | 0.006 | −0.021 | 0.000 | 0.007 | 0.001 | 0.051 | 0.015 | 0.019 |
| −xy | −0.007 | 0.018 | −0.001 | −0.006 | −0.004 | −0.050 | 0.016 | 0.020 |

Each column of the stiffness is the difference between two such stresses over 0.012. So C₁₁ = (0.470 − (−0.491))/0.012 = 80.1 GPa. Making the matrix symmetric and giving it the relaxed structure's symmetry changes no entry by more than 0.2 GPa.

| C (GPa) | xx | yy | zz | yz | xz | xy |
| --- | --- | --- | --- | --- | --- | --- |
| xx | 80.1 | 13.1 | 8.2 | 2.6 | 0.7 | 1.1 |
| yy | 13.1 | 73.4 | 22.1 | −3.9 | 1.8 | −3.1 |
| zz | 8.2 | 22.1 | 57.9 | 0.7 | 2.2 | 0.1 |
| yz | 2.6 | −3.9 | 0.7 | 16.6 | −0.8 | 1.1 |
| xz | 0.7 | 1.8 | 2.2 | −0.8 | 13.1 | 0.4 |
| xy | 1.1 | −3.1 | 0.1 | 1.1 | 0.4 | 8.4 |

Its least eigenvalue is 8.1 GPa, so it resists every strain. Its inverse is the compliance S, and one over the sum of S's upper left nine entries is the static bulk modulus under even pressure, 32.4 GPa.

#### Grüneisen parameters

The force constants were calculated again in each of the twelve strained cells. A mode with eigenvector e and angular frequency ω then has γᵢ = −⟨e|∂D/∂εᵢ|e⟩/(2ω²) = −∂ln ω/∂εᵢ, where D is the dynamical matrix, and its volume parameter is the mean of γ along x, y and z. The optical modes at Γ are these. Modes within 0.005 THz share their mean. No separate long-range electric term is added to the phonons, so the splitting of longitudinal from transverse optical modes is missing at Γ and rough near it.

| Mode | THz | Mostly | γ xx | γ yy | γ zz | γ volume |
| --- | --- | --- | --- | --- | --- | --- |
| 4 | 0.76 | Np 45% | −0.61 | 0.95 | 17.24 | 5.86 |
| 5 | 0.94 | Np 55% | 1.02 | 1.73 | −0.49 | 0.75 |
| 6 | 1.20 | F 39% | −0.46 | 7.68 | 7.18 | 4.80 |
| 7 | 1.23 | Ge 39% | −0.83 | −1.34 | 0.64 | −0.51 |
| 8 | 1.30 | F 59% | −4.41 | 3.75 | −3.43 | −1.36 |
| 9 | 1.52 | F 66% | −5.41 | −0.09 | −3.07 | −2.86 |
| 10 | 1.58 | F 56% | −2.78 | −0.67 | −1.92 | −1.79 |
| 11 | 1.66 | F 53% | 0.03 | 0.05 | 2.66 | 0.91 |
| 12 | 1.79 | F 52% | 2.93 | 3.45 | 4.31 | 3.56 |
| 13 | 1.84 | F 49% | 0.20 | 0.71 | 1.79 | 0.90 |
| 14 | 1.96 | F 55% | −0.34 | 2.14 | 1.45 | 1.08 |
| 15 | 1.99 | F 58% | 0.12 | 0.65 | −0.58 | 0.07 |
| 16 | 2.09 | F 52% | 0.30 | −0.27 | 1.04 | 0.36 |
| 17 | 2.14 | F 51% | −0.37 | 0.73 | 0.89 | 0.42 |
| 18 | 2.23 | F 71% | −0.01 | −0.13 | 2.21 | 0.69 |
| 19 | 2.32 | F 64% | 0.65 | 0.47 | 0.30 | 0.47 |
| 20 | 2.45 | F 60% | 0.61 | 0.81 | 0.43 | 0.62 |
| 21 | 2.52 | F 54% | −0.07 | −1.44 | 2.55 | 0.34 |
| 22 | 2.64 | F 73% | 0.64 | −0.99 | −0.25 | −0.20 |
| 23 | 2.75 | F 56% | −0.34 | 0.46 | −0.74 | −0.21 |
| 24 | 2.91 | F 62% | −0.30 | 0.96 | −0.24 | 0.14 |
| 25 | 2.92 | F 51% | 1.14 | 0.08 | −0.43 | 0.27 |
| 26 | 3.04 | F 80% | 0.39 | 0.98 | 1.85 | 1.07 |
| 27 | 3.07 | F 74% | 0.98 | 0.08 | −1.01 | 0.02 |
| 28 | 3.26 | F 71% | 0.33 | 1.07 | 0.98 | 0.79 |
| 29 | 3.27 | F 71% | 1.15 | −0.24 | −0.11 | 0.27 |
| 30 | 3.30 | F 69% | 0.37 | 0.99 | 2.15 | 1.17 |
| 31 | 3.53 | F 76% | 0.77 | 0.32 | 0.58 | 0.56 |
| 32 | 3.55 | F 74% | −0.76 | 0.80 | 0.10 | 0.04 |
| 33 | 3.61 | F 65% | 0.92 | 0.90 | −1.15 | 0.23 |
| 34 | 3.74 | F 70% | −0.24 | 0.46 | −0.05 | 0.05 |
| 35 | 3.78 | F 73% | 1.19 | 1.28 | 1.21 | 1.23 |
| 36 | 3.81 | F 71% | 0.54 | 0.35 | 0.12 | 0.34 |
| 37 | 3.86 | F 70% | 0.26 | 1.46 | −1.06 | 0.22 |
| 38 | 3.93 | F 78% | 0.52 | 0.16 | 0.13 | 0.27 |
| 39 | 3.96 | F 64% | 0.32 | 1.00 | 0.04 | 0.45 |
| 40 | 4.16 | F 80% | 0.38 | 1.78 | 0.37 | 0.84 |
| 41 | 4.22 | F 72% | −0.21 | 0.65 | 0.66 | 0.36 |
| 42 | 4.27 | F 80% | −0.19 | 2.09 | 0.33 | 0.74 |
| 43 | 4.30 | F 60% | 1.48 | −0.05 | −0.33 | 0.37 |
| 44 | 4.44 | F 75% | 0.23 | 0.81 | −0.04 | 0.33 |
| 45 | 4.45 | F 76% | 0.42 | 0.56 | 0.23 | 0.40 |
| 46 | 4.52 | F 81% | 0.92 | 1.40 | 1.41 | 1.24 |
| 47 | 4.63 | F 84% | 0.27 | 0.62 | −0.55 | 0.11 |
| 48 | 4.68 | F 65% | 0.78 | 0.86 | 0.35 | 0.66 |
| 49 | 4.75 | F 69% | 0.10 | 0.27 | 0.76 | 0.38 |
| 50 | 4.78 | F 77% | 1.17 | 0.92 | 0.02 | 0.70 |
| 51 | 4.88 | F 67% | 1.07 | 0.90 | 1.33 | 1.10 |
| 52 | 4.96 | F 81% | 0.84 | 0.29 | 0.11 | 0.41 |
| 53 | 5.11 | F 72% | 0.91 | 0.79 | 0.29 | 0.66 |
| 54 | 5.18 | F 75% | 0.71 | 1.10 | −0.26 | 0.52 |
| 55 | 5.19 | F 81% | 0.49 | 0.27 | 0.28 | 0.35 |
| 56 | 5.40 | F 83% | 0.64 | 0.98 | 0.25 | 0.62 |
| 57 | 5.44 | F 70% | 1.73 | 0.71 | 0.57 | 1.01 |
| 58 | 5.56 | F 84% | 0.19 | 1.18 | −0.66 | 0.24 |
| 59 | 5.70 | F 73% | 0.62 | 0.71 | 0.46 | 0.60 |
| 60 | 5.74 | F 84% | 0.40 | 0.70 | −0.35 | 0.25 |
| 61 | 5.85 | F 87% | 0.38 | 0.94 | 0.40 | 0.57 |
| 62 | 6.01 | F 74% | 0.32 | 0.70 | 0.44 | 0.49 |
| 63 | 6.20 | F 82% | 0.44 | 0.06 | 0.13 | 0.21 |
| 64 | 6.23 | F 76% | 0.80 | 0.63 | 0.66 | 0.70 |
| 65 | 6.31 | F 81% | 0.30 | 0.45 | 0.34 | 0.36 |
| 66 | 6.44 | F 77% | 0.39 | 0.18 | 0.53 | 0.36 |
| 67 | 6.49 | F 89% | 0.48 | 1.17 | 1.25 | 0.96 |
| 68 | 6.63 | F 88% | 0.55 | 0.18 | 0.45 | 0.39 |
| 69 | 6.82 | F 96% | 1.16 | 1.24 | 0.73 | 1.04 |
| 70 | 6.95 | F 86% | 0.08 | 0.50 | 0.55 | 0.38 |
| 71 | 7.13 | F 80% | 0.57 | 1.07 | 0.94 | 0.86 |
| 72 | 7.21 | F 88% | 0.58 | 0.88 | 0.80 | 0.75 |
| 73 | 7.22 | F 84% | 1.10 | −0.19 | 0.61 | 0.51 |
| 74 | 7.46 | F 97% | 0.88 | 0.85 | 1.08 | 0.94 |
| 75 | 7.53 | F 89% | 0.68 | 0.78 | 0.99 | 0.82 |
| 76 | 7.63 | F 90% | 0.94 | 0.10 | −0.26 | 0.26 |
| 77 | 7.76 | F 91% | 1.42 | 0.40 | 0.55 | 0.79 |
| 78 | 7.92 | F 92% | 1.50 | 1.02 | 1.21 | 1.24 |
| 79 | 8.00 | F 84% | 1.70 | 0.22 | 1.43 | 1.11 |
| 80 | 8.11 | F 97% | 1.74 | 0.42 | 0.93 | 1.03 |
| 81 | 8.22 | F 92% | 2.35 | 1.51 | 0.54 | 1.47 |
| 82 | 8.54 | F 95% | 1.04 | 0.20 | 1.56 | 0.93 |
| 83 | 8.69 | F 95% | 2.47 | 1.56 | 0.77 | 1.60 |
| 84 | 8.75 | F 92% | 2.93 | 0.44 | 0.21 | 1.19 |
| 85 | 8.88 | F 88% | 2.40 | 0.37 | 0.76 | 1.18 |
| 86 | 8.99 | F 92% | 1.65 | 1.31 | 2.52 | 1.83 |
| 87 | 9.08 | F 97% | 2.64 | 1.37 | 2.44 | 2.15 |
| 88 | 9.34 | F 85% | 1.41 | 0.43 | 0.01 | 0.62 |
| 89 | 9.48 | F 86% | 0.58 | 1.59 | 1.07 | 1.08 |
| 90 | 9.81 | F 94% | 0.58 | 2.68 | 0.84 | 1.37 |
| 91 | 9.92 | F 91% | 0.50 | 2.06 | 0.63 | 1.06 |
| 92 | 9.99 | F 95% | 0.55 | 1.55 | 2.14 | 1.41 |
| 93 | 10.32 | F 84% | 0.90 | 0.35 | 1.65 | 0.97 |
| 94 | 10.48 | F 88% | 0.50 | 0.55 | 1.48 | 0.84 |
| 95 | 10.68 | F 91% | −0.15 | 0.82 | 0.86 | 0.51 |
| 96 | 10.78 | F 90% | 1.03 | 0.78 | 0.88 | 0.90 |
| 97 | 11.04 | F 91% | 0.14 | 0.74 | 0.49 | 0.45 |
| 98 | 11.22 | F 89% | 0.43 | 1.25 | 1.41 | 1.03 |
| 99 | 11.46 | F 84% | 0.39 | 0.61 | 0.70 | 0.57 |
| 100 | 11.56 | F 94% | 0.23 | −0.01 | 0.01 | 0.08 |
| 101 | 11.88 | F 86% | 0.24 | 0.56 | −0.06 | 0.25 |
| 102 | 12.67 | F 95% | 0.08 | −0.22 | −0.40 | −0.18 |
| 103 | 12.94 | F 92% | 0.57 | 0.70 | 0.81 | 0.69 |
| 104 | 13.54 | F 95% | 0.62 | 0.64 | 1.47 | 0.91 |
| 105 | 13.69 | F 94% | 0.23 | 0.78 | 0.77 | 0.59 |
| 106 | 13.99 | F 89% | 0.11 | 0.29 | 0.51 | 0.30 |
| 107 | 14.63 | F 86% | −0.27 | −0.05 | 0.24 | −0.03 |
| 108 | 14.71 | F 91% | 0.45 | 0.21 | 0.38 | 0.34 |
| 109 | 15.08 | F 87% | −0.25 | −0.15 | −0.56 | −0.32 |
| 110 | 15.32 | F 89% | 0.00 | 0.23 | 0.00 | 0.08 |
| 111 | 16.37 | F 94% | 0.10 | 0.14 | 0.20 | 0.15 |

Over the whole mesh, with the branches numbered by frequency at each wave vector:

| Branch | Range (THz) | Mean γ | Its standard deviation | Heat capacity at 300 K (k) | Mostly |
| --- | --- | --- | --- | --- | --- |
| 1 | 0.21 to 0.85 | −0.30 | 2.26 | 0.999 | Np 46% |
| 2 | 0.27 to 1.03 | −0.41 | 1.68 | 0.999 | Np 43% |
| 3 | 0.38 to 1.14 | 0.31 | 1.66 | 0.998 | Np 42% |
| 4 | 0.73 to 1.22 | 0.51 | 1.75 | 0.998 | F 40% |
| 5 | 0.98 to 1.31 | 0.51 | 1.40 | 0.997 | F 42% |
| 6 | 1.12 to 1.41 | 0.68 | 1.46 | 0.997 | F 43% |
| 7 | 1.22 to 1.48 | 0.24 | 1.04 | 0.996 | F 45% |
| 8 | 1.30 to 1.60 | 0.08 | 0.72 | 0.996 | F 45% |
| 9 | 1.40 to 1.79 | 0.46 | 0.91 | 0.995 | F 46% |
| 10 | 1.52 to 1.88 | 0.66 | 0.86 | 0.994 | F 48% |
| 11 | 1.65 to 1.98 | 0.29 | 0.85 | 0.993 | F 55% |
| 12 | 1.75 to 2.02 | 0.65 | 0.90 | 0.992 | F 56% |
| 13 | 1.83 to 2.06 | 0.81 | 0.80 | 0.992 | F 56% |
| 14 | 1.92 to 2.14 | 0.49 | 0.54 | 0.991 | F 56% |
| 15 | 1.98 to 2.24 | 0.45 | 0.51 | 0.991 | F 56% |
| 16 | 2.07 to 2.28 | 0.38 | 0.52 | 0.990 | F 56% |
| 17 | 2.13 to 2.33 | 0.44 | 0.57 | 0.989 | F 56% |
| 18 | 2.21 to 2.40 | 0.33 | 0.49 | 0.989 | F 59% |
| 19 | 2.32 to 2.48 | 0.60 | 0.49 | 0.988 | F 60% |
| 20 | 2.41 to 2.59 | 0.46 | 0.40 | 0.987 | F 60% |
| 21 | 2.51 to 2.64 | 0.51 | 0.51 | 0.986 | F 59% |
| 22 | 2.61 to 2.74 | 0.30 | 0.48 | 0.985 | F 61% |
| 23 | 2.65 to 2.87 | 0.37 | 0.37 | 0.984 | F 60% |
| 24 | 2.77 to 2.94 | 0.46 | 0.37 | 0.983 | F 60% |
| 25 | 2.85 to 3.01 | 0.64 | 0.41 | 0.982 | F 62% |
| 26 | 2.95 to 3.08 | 0.62 | 0.37 | 0.981 | F 65% |
| 27 | 3.03 to 3.18 | 0.40 | 0.28 | 0.980 | F 67% |
| 28 | 3.10 to 3.25 | 0.30 | 0.25 | 0.979 | F 69% |
| 29 | 3.18 to 3.33 | 0.29 | 0.26 | 0.978 | F 69% |
| 30 | 3.25 to 3.43 | 0.32 | 0.34 | 0.977 | F 70% |
| 31 | 3.31 to 3.53 | 0.33 | 0.26 | 0.975 | F 71% |
| 32 | 3.42 to 3.58 | 0.38 | 0.27 | 0.974 | F 69% |
| 33 | 3.52 to 3.66 | 0.48 | 0.28 | 0.973 | F 70% |
| 34 | 3.60 to 3.74 | 0.52 | 0.29 | 0.972 | F 68% |
| 35 | 3.67 to 3.79 | 0.42 | 0.28 | 0.971 | F 68% |
| 36 | 3.72 to 3.88 | 0.43 | 0.26 | 0.970 | F 68% |
| 37 | 3.79 to 3.94 | 0.43 | 0.29 | 0.969 | F 70% |
| 38 | 3.85 to 4.00 | 0.61 | 0.38 | 0.968 | F 69% |
| 39 | 3.93 to 4.08 | 0.47 | 0.31 | 0.966 | F 70% |
| 40 | 4.04 to 4.19 | 0.50 | 0.29 | 0.965 | F 73% |
| 41 | 4.11 to 4.23 | 0.41 | 0.25 | 0.964 | F 73% |
| 42 | 4.19 to 4.29 | 0.31 | 0.28 | 0.962 | F 73% |
| 43 | 4.24 to 4.40 | 0.54 | 0.32 | 0.961 | F 74% |
| 44 | 4.34 to 4.48 | 0.45 | 0.25 | 0.960 | F 75% |
| 45 | 4.40 to 4.53 | 0.48 | 0.27 | 0.958 | F 75% |
| 46 | 4.49 to 4.61 | 0.61 | 0.29 | 0.957 | F 75% |
| 47 | 4.57 to 4.70 | 0.58 | 0.30 | 0.955 | F 75% |
| 48 | 4.66 to 4.78 | 0.79 | 0.29 | 0.954 | F 73% |
| 49 | 4.72 to 4.87 | 0.75 | 0.32 | 0.953 | F 71% |
| 50 | 4.78 to 4.95 | 0.64 | 0.26 | 0.951 | F 72% |
| 51 | 4.85 to 5.04 | 0.54 | 0.26 | 0.949 | F 73% |
| 52 | 4.95 to 5.17 | 0.44 | 0.21 | 0.947 | F 76% |
| 53 | 5.07 to 5.23 | 0.38 | 0.17 | 0.945 | F 74% |
| 54 | 5.17 to 5.32 | 0.43 | 0.16 | 0.943 | F 78% |
| 55 | 5.21 to 5.40 | 0.54 | 0.19 | 0.942 | F 76% |
| 56 | 5.35 to 5.48 | 0.56 | 0.20 | 0.940 | F 75% |
| 57 | 5.44 to 5.57 | 0.64 | 0.22 | 0.938 | F 78% |
| 58 | 5.52 to 5.67 | 0.42 | 0.15 | 0.936 | F 81% |
| 59 | 5.61 to 5.77 | 0.57 | 0.12 | 0.934 | F 79% |
| 60 | 5.71 to 5.88 | 0.57 | 0.16 | 0.931 | F 82% |
| 61 | 5.80 to 6.03 | 0.58 | 0.13 | 0.929 | F 84% |
| 62 | 5.92 to 6.13 | 0.51 | 0.11 | 0.926 | F 82% |
| 63 | 6.02 to 6.28 | 0.46 | 0.14 | 0.923 | F 83% |
| 64 | 6.17 to 6.35 | 0.47 | 0.11 | 0.921 | F 84% |
| 65 | 6.30 to 6.45 | 0.51 | 0.16 | 0.918 | F 85% |
| 66 | 6.36 to 6.54 | 0.55 | 0.12 | 0.916 | F 86% |
| 67 | 6.48 to 6.62 | 0.58 | 0.16 | 0.914 | F 87% |
| 68 | 6.56 to 6.76 | 0.52 | 0.12 | 0.911 | F 88% |
| 69 | 6.64 to 6.85 | 0.60 | 0.16 | 0.908 | F 89% |
| 70 | 6.82 to 6.99 | 0.50 | 0.10 | 0.904 | F 87% |
| 71 | 6.95 to 7.14 | 0.64 | 0.13 | 0.901 | F 90% |
| 72 | 7.07 to 7.27 | 0.75 | 0.12 | 0.897 | F 89% |
| 73 | 7.21 to 7.35 | 0.93 | 0.14 | 0.894 | F 80% |
| 74 | 7.34 to 7.53 | 0.72 | 0.12 | 0.890 | F 86% |
| 75 | 7.45 to 7.63 | 0.83 | 0.21 | 0.886 | F 90% |
| 76 | 7.61 to 7.69 | 0.51 | 0.24 | 0.884 | F 92% |
| 77 | 7.68 to 7.84 | 0.79 | 0.17 | 0.881 | F 90% |
| 78 | 7.82 to 7.97 | 1.01 | 0.25 | 0.877 | F 89% |
| 79 | 7.93 to 8.05 | 1.21 | 0.17 | 0.874 | F 89% |
| 80 | 8.03 to 8.15 | 1.15 | 0.14 | 0.871 | F 96% |
| 81 | 8.22 to 8.40 | 1.18 | 0.15 | 0.865 | F 95% |
| 82 | 8.46 to 8.54 | 1.14 | 0.10 | 0.859 | F 93% |
| 83 | 8.53 to 8.70 | 1.81 | 0.12 | 0.856 | F 96% |
| 84 | 8.69 to 8.82 | 1.62 | 0.23 | 0.851 | F 94% |
| 85 | 8.85 to 8.93 | 1.39 | 0.20 | 0.847 | F 91% |
| 86 | 8.92 to 9.06 | 1.52 | 0.25 | 0.844 | F 93% |
| 87 | 9.04 to 9.31 | 1.47 | 0.30 | 0.840 | F 92% |
| 88 | 9.23 to 9.41 | 0.95 | 0.33 | 0.834 | F 88% |
| 89 | 9.43 to 9.56 | 1.15 | 0.07 | 0.828 | F 89% |
| 90 | 9.73 to 9.87 | 1.22 | 0.51 | 0.818 | F 93% |
| 91 | 9.90 to 10.18 | 1.13 | 0.28 | 0.810 | F 92% |
| 92 | 10.00 to 10.33 | 1.12 | 0.26 | 0.806 | F 92% |
| 93 | 10.32 to 10.47 | 0.86 | 0.09 | 0.798 | F 83% |
| 94 | 10.46 to 10.66 | 0.78 | 0.11 | 0.793 | F 89% |
| 95 | 10.64 to 10.82 | 0.74 | 0.12 | 0.787 | F 91% |
| 96 | 10.78 to 11.04 | 1.01 | 0.19 | 0.781 | F 91% |
| 97 | 10.96 to 11.19 | 0.75 | 0.24 | 0.775 | F 90% |
| 98 | 11.16 to 11.36 | 0.75 | 0.14 | 0.769 | F 88% |
| 99 | 11.45 to 11.58 | 0.27 | 0.18 | 0.759 | F 91% |
| 100 | 11.57 to 11.78 | 0.25 | 0.10 | 0.755 | F 90% |
| 101 | 11.75 to 12.14 | 0.31 | 0.14 | 0.746 | F 86% |
| 102 | 12.12 to 12.75 | 0.42 | 0.31 | 0.724 | F 92% |
| 103 | 12.68 to 13.11 | 0.25 | 0.26 | 0.711 | F 93% |
| 104 | 13.01 to 13.52 | 0.74 | 0.15 | 0.696 | F 93% |
| 105 | 13.25 to 13.78 | 0.75 | 0.10 | 0.686 | F 93% |
| 106 | 13.89 to 14.29 | 0.17 | 0.11 | 0.667 | F 93% |
| 107 | 14.39 to 14.76 | 0.20 | 0.08 | 0.646 | F 88% |
| 108 | 14.72 to 14.98 | 0.10 | 0.14 | 0.638 | F 90% |
| 109 | 14.91 to 15.13 | −0.09 | 0.21 | 0.631 | F 88% |
| 110 | 15.11 to 15.50 | 0.11 | 0.06 | 0.622 | F 88% |
| 111 | 16.19 to 16.64 | 0.04 | 0.04 | 0.579 | F 89% |

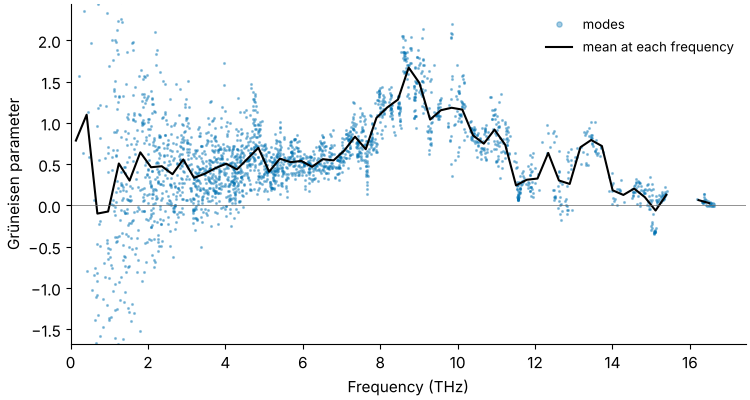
The volume Grüneisen parameters of 2,500 modes of S11 picked at random from the mesh, of which 31 lie outside the plot. A positive one softens as the crystal swells. Modes with a negative one hold 9.1% of the heat capacity at 300 K.

#### Expansion to first order

Warming at a fixed cell builds up a thermal pressure, positive in compression, whose slope with temperature is Σ c·γᵢ/V over the modes, where c is a mode's heat capacity. Letting the cell yield turns that into α = S·Σ c·γ/V. At 300 K, Cv = 2.7030 k per atom and V = 17.190 Å³ per atom, so Cv/V = 2.1710 MPa/K.

| Direction | γ, weighted by heat capacity | Thermal pressure's slope (MPa/K) | α (10⁻⁶/K) |
| --- | --- | --- | --- |
| xx | 0.404 | 0.876 | 8.27 |
| yy | 0.748 | 1.625 | 12.66 |
| zz | 0.593 | 1.288 | 16.51 |
| yz | −0.077 | −0.166 | −4.50 |
| xz | 0.011 | 0.023 | −1.61 |
| xy | −0.277 | −0.602 | −67.32 |

The first three add up to a volume coefficient of 37.4×10⁻⁶/K, and the shears are engineering strains. The tensor's principal values are −23.4, 16.6, 44.2×10⁻⁶/K. Zero-point motion alone swells the static cell by 0.69% in volume. The heat capacity at constant pressure adds T·V·α·C·α, which is 0.0337 k per atom at 300 K.

| T (K) | γ = αBV/Cv | α along a (10⁻⁶/K) | along b | along c | α volume | Volume over the static one (%) | Cp (J/(K mol of atoms)) |
| --- | --- | --- | --- | --- | --- | --- | --- |
| 30 | 0.329 | −3.20 | 1.45 | 4.50 | 3.32 | 0.697 | 3.386 |
| 40 | 0.362 | −2.88 | 2.30 | 5.42 | 5.56 | 0.702 | 5.154 |
| 50 | 0.387 | −2.24 | 3.24 | 6.13 | 7.94 | 0.708 | 6.884 |
| 75 | 0.443 | −0.09 | 5.38 | 7.87 | 14.14 | 0.736 | 10.721 |
| 100 | 0.485 | 2.06 | 7.03 | 9.69 | 19.86 | 0.779 | 13.762 |
| 125 | 0.513 | 3.79 | 8.27 | 11.32 | 24.54 | 0.834 | 16.105 |
| 150 | 0.530 | 5.10 | 9.19 | 12.64 | 28.13 | 0.900 | 17.895 |
| 200 | 0.547 | 6.78 | 10.40 | 14.46 | 32.92 | 1.054 | 20.323 |
| 250 | 0.554 | 7.73 | 11.11 | 15.55 | 35.72 | 1.226 | 21.802 |
| 300 | 0.558 | 8.31 | 11.55 | 16.24 | 37.44 | 1.410 | 22.755 |
| 350 | 0.560 | 8.68 | 11.83 | 16.69 | 38.56 | 1.600 | 23.402 |
| 400 | 0.561 | 8.93 | 12.03 | 17.00 | 39.32 | 1.795 | 23.865 |
| 450 | 0.562 | 9.11 | 12.16 | 17.22 | 39.86 | 1.993 | 24.211 |
| 500 | 0.563 | 9.23 | 12.26 | 17.38 | 40.26 | 2.193 | 24.480 |
| 600 | 0.563 | 9.40 | 12.40 | 17.59 | 40.79 | 2.599 | 24.876 |
| 700 | 0.564 | 9.51 | 12.48 | 17.73 | 41.11 | 3.008 | 25.163 |

Under 30 K the mesh is too coarse for the few modes that count. By 800 K the strain from warming has passed 1.7% in the mean or 3% in one direction, and a theory of first order gives no value.

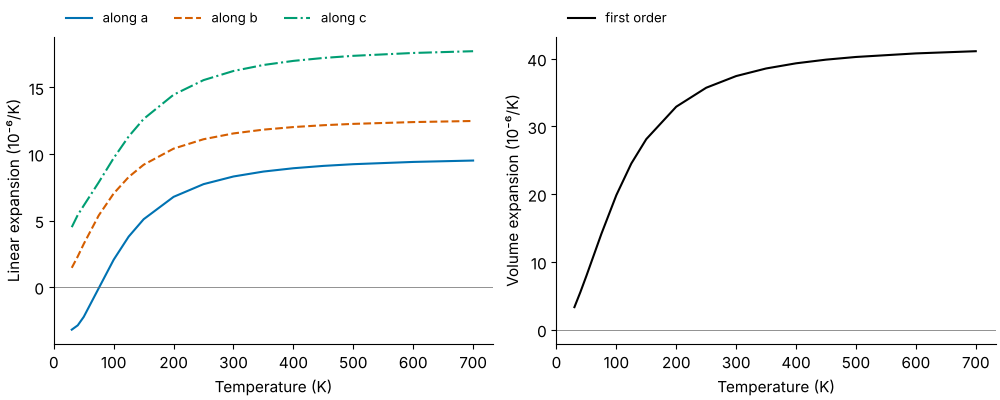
The coefficients of thermal expansion of S11, along the conventional cell's axes to first order (left) and of its volume (right). The first-order curves end before the strain from warming passes 1.7% in the mean or 3% in one direction.

#### The quasi-harmonic approximation over volume

At each of these volumes the cell's shape and the atoms were relaxed in the static potential, and the phonons were calculated again. Energies are in meV per atom, the static one being measured from the static minimum.

| Change (%) | Volume (Å³/atom) | Static energy | Static pressure (GPa) | Lowest mode (THz) | Mean (THz) | Phonons' free energy at 0 K | 300 K | 600 K | 900 K | In the fit |
| --- | --- | --- | --- | --- | --- | --- | --- | --- | --- | --- |
| 0.0 | 17.190 | 0.00 | 0.000 | 0.21 | 6.232 | 38.66 | −13.23 | −140.40 | −306.77 | no |
| 1.0 | 17.362 | 0.17 | −0.313 | 0.21 | 6.194 | 38.43 | −13.76 | −141.40 | −308.24 | no |
| 2.0 | 17.533 | 0.51 | −0.449 | 0.20 | 6.198 | 38.45 | −13.59 | −141.07 | −307.75 | no |
| 3.5 | 17.791 | 1.56 | −0.845 | 0.20 | 6.141 | 38.09 | −14.60 | −143.00 | −310.62 | no |
| 5.0 | 18.049 | 3.22 | −1.204 | 0.20 | 6.103 | 37.86 | −15.11 | −143.94 | −312.01 | no |
| 7.0 | 18.393 | 6.27 | −1.630 | 0.21 | 6.064 | 37.62 | −15.55 | −144.77 | −313.24 | no |
| 9.5 | 18.823 | 10.08 | −1.341 | 0.20 | 6.149 | 38.14 | −15.06 | −144.01 | −312.17 | no |

The scan's 2 volumes below the static one aren't shown, and the fit uses none of them.

Modes that are imaginary or under 0.1 THz are left out of the sums, and take their entropy with them. So the fit uses the longest run of volumes round the static one in which a real lowest mode keeps a third of its frequency, the share that is left out changes by under 0.05%, the cell relaxed, and the results lie on smooth curves.

Fewer than five volumes remain, or the least free energy lies outside them even at 0 K, so this route gives no value.

#### Error bars

The first-order calculation was repeated with a supercell of 148 atoms, a mesh of 6×6×6 and strains of ±1.0%. Its lowest mode is 0.41i THz. At 300 K the two runs give the following.

| Run | α along a (10⁻⁶/K) | along b | along c | α volume | γ = αBV/Cv | Static B (GPa) | Cp (J/(K mol of atoms)) | Entropy (J/(K mol of atoms)) |
| --- | --- | --- | --- | --- | --- | --- | --- | --- |
| Main | 8.31 | 11.55 | 16.24 | 37.44 | 0.56 | 32.36 | 22.75 | 31.91 |
| Repeated | 18.60 | −3.99 | 34.88 | 50.61 | 0.75 | 32.20 | 22.84 | 31.96 |

| Value | Source | Arithmetic | Change |
| --- | --- | --- | --- |
| Volume expansion, first order (10⁻⁶/K) | supercell, mesh and strain | 50.61 − 37.44 | 13.17 |
| Grüneisen parameter, αBV/Cv | supercell, mesh and strain | 0.75 − 0.56 | 0.19 |
| Cp (J/(K mol of atoms)) | supercell, mesh and strain | 22.84 − 22.75 | 0.09 |
| Cp (J/(K mol of atoms)) | the expansion's bar | 2 × 13.17/84.20 × 0.28, which is Cp − Cv; 84.20 is the sum of the principal expansions without their signs | 0.09 |
| Vibrational entropy (J/(K mol of atoms)) | supercell, mesh and strain | 31.96 − 31.91 | 0.05 |
| Static bulk modulus (GPa) | supercell, mesh and strain | 32.20 − 32.36 | −0.16 |

A value's bar is the root of the sum of the squares of its changes, and at least one in the last place that is printed.

### The polymorph's values

| At 300 K | Value | Error bar | The bar covers |
| --- | --- | --- | --- |
| Volume expansion, first order (10⁻⁶/K) | 37.4 | ±13.2 | supercell, mesh and strain |
| Grüneisen parameter, αBV/Cv | 0.56 | ±0.19 | supercell, mesh and strain |
| Cp (J/(K mol of atoms)) | 22.75 | ±0.13 | supercell, mesh and strain; the expansion's bar |
| Vibrational entropy (J/(K mol of atoms)) | 31.91 | ±0.05 | supercell, mesh and strain |
| Static bulk modulus (GPa) | 32.4 | ±0.2 | supercell, mesh and strain |
| Cp (J/(g K)) | 0.419 | ±0.002 | supercell, mesh and strain; the expansion's bar |
| Debye temperature of the hot limit, from the mean square frequency (K) | 453 | not calculated | nothing |

The linear expansion of S11 at 300 K, to first order and in 10⁻⁶/K, is:

| Run | Along a | Along b | Along c | Least principal value | Middle | Greatest |
| --- | --- | --- | --- | --- | --- | --- |
| Main | 8.3 | 11.5 | 16.2 | −23.4 | 16.6 | 44.2 |
| Repeated with other settings | 18.6 | −4.0 | 34.9 | −20.3 | 35.1 | 35.8 |

As a test, six supercells were drawn from the harmonic phonons' own distribution of displacements, with zero-point motion. This is the rms force that the harmonic constants miss in them, as a share of the whole, at the first of 100, 300 and 600 K where it passes 40%. A large share need not shift an element's mean frequency much.

| T (K) | All atoms of S11 | F | Ge | Np |
| --- | --- | --- | --- | --- |
| 300 | 43% | 42% | 43% | 43% |

No bar covers anharmonicity beyond the quasi-harmonic level or the functional's error. For S11 the route over volume gave too little to compare with, so the expansion's bar lacks the two theories' difference, which may be its largest part. For these phonons DFT's structure of S11 was relaxed afresh in PET-OMat, which changed it by 9.9% in volume and up to 1.10 Å in an atom's place. The phonons are those of the result, which can differ from the search's structure too. The potential has no spins, so magnetic order, its heat capacity and its coupling to the lattice are left out. In S11 43% of the rms force at 300 K isn't harmonic, so its values at that temperature and above are rough. No separate long-range electric term is added to the phonons, so the splitting of longitudinal from transverse optical modes is missing at Γ and rough near it. Values above room temperature assume that the phase survives.

Relaxed in PET-OMat, S11 has the same structure as ordering F3-2 of S4, with no atom over 0.03 Å from its counterpart. So these values are that one structure's, and can't tell those polymorphs apart.

## Powder patterns and thermal motion of polymorph S11

DFT here is VASP in r²SCAN+rVV10.

The potential here is PET-OMat (pet-omat-s v1.0.0), an open one that learned PBE and covers these elements. It has no spin–orbit coupling, and no bar covers that. Np is given a mass of 237.05, and the heat and damage of radioactive decay are left out.

A powder pattern is how a laboratory would recognise the phase. The lines' places follow from the cell by Bragg's law, λ = 2d sin θ, and their strengths from the structure factor F = Σ f·exp(−2π² g·U·g)·exp(2πi g·r), summed over the atoms. Here g is the reciprocal vector of length 1/d, r an atom's place, U its tensor of mean square displacements, and f its scattering strength. For X-rays f starts at the atomic number and falls with sin θ/λ, and for neutrons it's a fixed length, which doesn't grow with the atomic number. Both come from standard tables for neutral, natural atoms. The wavelength is set to λ = 1.5406 Å (copper Kα₁) throughout.

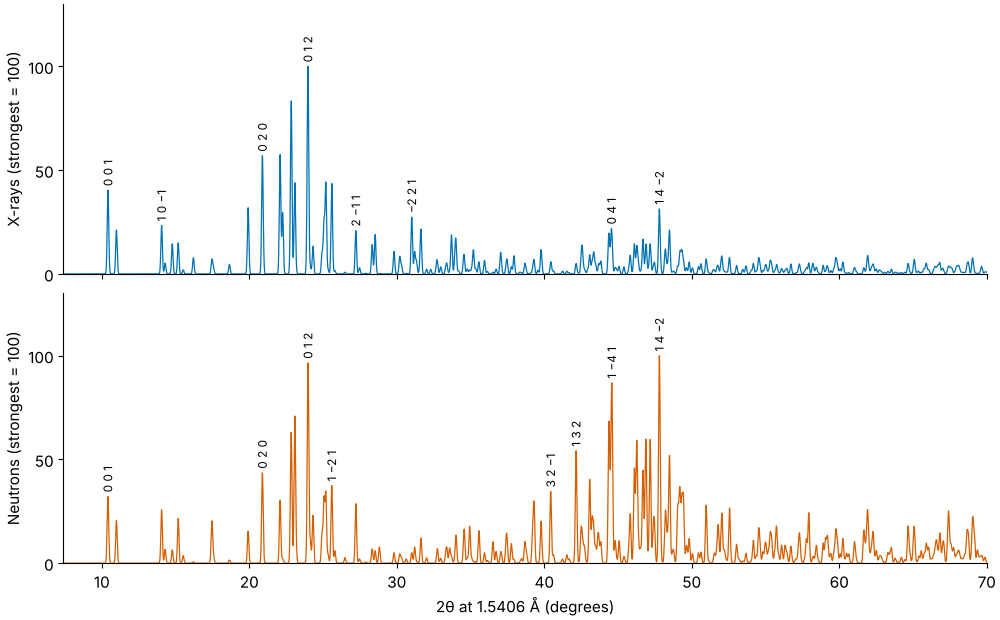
The calculated powder pattern of S11, for X-rays (top) and neutrons (bottom). Lines are given a full width of 0.12°, and some strong peaks are labelled, in the conventional cell of S11, by the reflection that adds the most at their top.

### Polymorph S11

DFT's static cell, in P1, has a = 8.100, b = 8.483 and c = 8.528 Å, with α = 93.3°, β = 98.1° and γ = 91.2°. The thermal strain comes from PET-OMat's phonons in twelve strained cells. To first order it is the elastic compliance times Σ E·γ/V, where E is a mode's energy with its zero-point part, γ its Grüneisen tensor and V the volume. At 300 K that gives 0.34%, 0.42% and 0.60% along a, b and c. The cell then has a = 8.131, b = 8.522 and c = 8.578 Å, with α = 93.1°, β = 98.0° and γ = 92.3°, which is 1.4% larger in volume. The fractional coordinates are left as DFT's.

#### Thermal motion

An atom of mass m has U = Σ E·e·e*/(m·ω²), averaged over the mesh's wave vectors and summed over the branches, where E is a mode's energy with its zero-point part and e the atom's part of its eigenvector. These come from PET-OMat's harmonic phonons, on a mesh of 8×8×8. A finite mesh misses a little of the longest waves' motion. At 300 K the distinct sites have the following, in Å², with B = 8π²U for the mean.

| Element and Wyckoff letter | x | y | z | Least U | Middle | Greatest | Mean U | B |
| --- | --- | --- | --- | --- | --- | --- | --- | --- |
| F a | 0.7043 | 0.1102 | 0.3601 | 0.0121 | 0.0398 | 0.0640 | 0.0386 | 3.05 |
| F a | 0.5603 | 0.0188 | 0.8869 | 0.0148 | 0.0280 | 0.0449 | 0.0293 | 2.31 |
| F a | 0.7134 | 0.2627 | 0.0644 | 0.0119 | 0.0303 | 0.0459 | 0.0294 | 2.32 |
| F a | 0.8412 | 0.8245 | 0.2822 | 0.0142 | 0.0235 | 0.0771 | 0.0383 | 3.02 |
| F a | 0.2326 | 0.0050 | 0.0127 | 0.0115 | 0.0235 | 0.0245 | 0.0198 | 1.57 |
| F a | 0.5258 | 0.0771 | 0.5850 | 0.0157 | 0.0300 | 0.0611 | 0.0356 | 2.81 |
| F a | 0.0873 | 0.4224 | 0.1355 | 0.0095 | 0.0296 | 0.0446 | 0.0279 | 2.20 |
| F a | 0.1662 | 0.4727 | 0.6507 | 0.0113 | 0.0215 | 0.0551 | 0.0293 | 2.31 |
| F a | 0.2141 | 0.7065 | 0.1100 | 0.0118 | 0.0348 | 0.1301 | 0.0589 | 4.65 |
| F a | 0.1426 | 0.2659 | 0.8692 | 0.0107 | 0.0210 | 0.0332 | 0.0216 | 1.71 |
| F a | 0.8988 | 0.3537 | 0.4441 | 0.0152 | 0.0264 | 0.0703 | 0.0373 | 2.95 |
| F a | 0.3797 | 0.4953 | 0.4105 | 0.0147 | 0.0457 | 0.0524 | 0.0376 | 2.97 |
| F a | 0.4028 | 0.4343 | 0.0561 | 0.0113 | 0.0133 | 0.0517 | 0.0254 | 2.01 |
| F a | 0.4159 | 0.6480 | 0.8688 | 0.0120 | 0.0146 | 0.0723 | 0.0330 | 2.60 |
| F a | 0.1715 | 0.1612 | 0.5596 | 0.0101 | 0.0196 | 0.0390 | 0.0229 | 1.81 |
| F a | 0.5012 | 0.9129 | 0.1796 | 0.0141 | 0.0297 | 0.0442 | 0.0293 | 2.32 |
| F a | 0.8988 | 0.0093 | 0.9212 | 0.0110 | 0.0278 | 0.0332 | 0.0240 | 1.89 |
| F a | 0.8823 | 0.4982 | 0.8748 | 0.0109 | 0.0222 | 0.0306 | 0.0212 | 1.68 |
| F a | 0.7221 | 0.7630 | 0.9902 | 0.0109 | 0.0268 | 0.0324 | 0.0234 | 1.85 |
| F a | 0.0698 | 0.7613 | 0.8142 | 0.0118 | 0.0230 | 0.0330 | 0.0226 | 1.79 |
| F a | 0.9940 | 0.1210 | 0.2310 | 0.0176 | 0.0340 | 0.0705 | 0.0407 | 3.21 |
| F a | 0.8494 | 0.1663 | 0.6654 | 0.0123 | 0.0259 | 0.0372 | 0.0251 | 1.98 |
| F a | 0.7283 | 0.5439 | 0.2344 | 0.0160 | 0.0324 | 0.0745 | 0.0410 | 3.24 |
| F a | 0.5446 | 0.3765 | 0.7700 | 0.0158 | 0.0367 | 0.0695 | 0.0407 | 3.21 |
| F a | 0.3296 | 0.1859 | 0.2809 | 0.0119 | 0.0282 | 0.0383 | 0.0261 | 2.06 |
| F a | 0.3142 | 0.8942 | 0.6857 | 0.0135 | 0.0221 | 0.0353 | 0.0236 | 1.87 |
| F a | 0.9644 | 0.8886 | 0.5533 | 0.0115 | 0.0282 | 0.0702 | 0.0366 | 2.89 |
| F a | 0.0493 | 0.6228 | 0.3907 | 0.0142 | 0.0254 | 0.0532 | 0.0309 | 2.44 |
| Ge a | 0.6839 | 0.2700 | 0.5266 | 0.0111 | 0.0147 | 0.0215 | 0.0158 | 1.25 |
| Ge a | 0.8428 | 0.6791 | 0.4444 | 0.0119 | 0.0205 | 0.0349 | 0.0224 | 1.77 |
| Ge a | 0.5470 | 0.8931 | 0.6945 | 0.0103 | 0.0239 | 0.0382 | 0.0241 | 1.91 |
| Ge a | 0.2758 | 0.9535 | 0.2281 | 0.0115 | 0.0163 | 0.0204 | 0.0161 | 1.27 |
| Np a | 0.1586 | 0.3664 | 0.3856 | 0.0069 | 0.0107 | 0.0125 | 0.0100 | 0.79 |
| Np a | 0.7514 | 0.0125 | 0.1230 | 0.0096 | 0.0103 | 0.0128 | 0.0109 | 0.86 |
| Np a | 0.0886 | 0.0309 | 0.7553 | 0.0073 | 0.0086 | 0.0105 | 0.0088 | 0.69 |
| Np a | 0.1701 | 0.5406 | 0.9090 | 0.0071 | 0.0078 | 0.0089 | 0.0079 | 0.62 |
| Np a | 0.6421 | 0.5029 | 0.9807 | 0.0087 | 0.0098 | 0.0146 | 0.0111 | 0.87 |

| T (K) | Mean U of F | Mean U of Ge | Mean U of Np |
| --- | --- | --- | --- |
| 0 | 0.0059 | 0.0025 | 0.0010 |
| 100 | 0.0119 | 0.0070 | 0.0034 |
| 200 | 0.0213 | 0.0132 | 0.0065 |
| 300 | 0.0311 | 0.0196 | 0.0097 |
| 400 | 0.0410 | 0.0260 | 0.0130 |
| 600 | 0.0611 | 0.0389 | 0.0194 |
| 900 | 0.0914 | 0.0583 | 0.0291 |

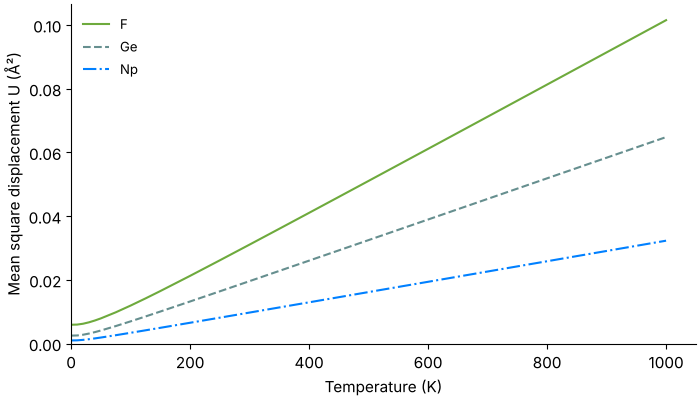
The harmonic mean square displacement along one direction in S11, averaged over directions and over each element's atoms. What remains at 0 K is zero-point motion.

#### The strongest X-ray line, worked through

For 0 1 −2, d = 3.8882 Å, so 2θ = 22.85° and sin θ/λ = 0.1286 per Å. Each element's sum is over its atoms in the calculated cell of 37, and holds their phases and thermal factors.

| Element | f (electrons) | Sum, real part | Imaginary part |
| --- | --- | --- | --- |
| F | 7.90 | 1.596 | −1.087 |
| Ge | 28.38 | −1.495 | 0.000 |
| Np | 84.57 | −2.816 | −2.890 |

Adding f times each sum gives |F| = 368.6 electrons. The line's strength is |F|² times the number of equivalent reflections, 2, times the Lorentz and polarisation factor (1 + cos²2θ)/(sin²θ·cos θ) = 48.1. Neutrons have the same form without the factor 1 + cos²2θ.

#### Lines

From 2θ = 3.1° to 70°, 448 distinct reflections reach 1% of the strongest for X-rays or for neutrons. These are the 150 strongest. Reflections that overlap are listed apart.

| h k l | d (Å) | 2θ (°) | Equivalents | X-ray F (electrons) | X-ray strength (strongest = 100) | Neutron F (fm) | Neutron strength (strongest = 100) |
| --- | --- | --- | --- | --- | --- | --- | --- |
| 0 1 0 | 8.4998 | 10.40 | 2 | 59.3 | 12.9 | 13.8 | 21.8 |
| 0 0 1 | 8.4805 | 10.42 | 2 | 121.2 | 53.9 | 15.0 | 25.8 |
| 1 0 0 | 8.0427 | 10.99 | 2 | 102.4 | 34.5 | 17.0 | 29.5 |
| 1 0 −1 | 6.2956 | 14.06 | 2 | 137.9 | 38.1 | 24.2 | 37.0 |
| 0 1 −1 | 6.1911 | 14.29 | 2 | 66.6 | 8.6 | 12.5 | 9.6 |
| 1 −1 0 | 5.9894 | 14.78 | 2 | 114.4 | 23.7 | 12.7 | 9.2 |
| 0 1 1 | 5.8318 | 15.18 | 2 | 119.5 | 24.4 | 23.9 | 31.0 |
| 1 0 1 | 5.4638 | 16.21 | 2 | 92.5 | 12.8 | 4.4 | 0.9 |
| 1 1 −1 | 5.0741 | 17.46 | 2 | 92.9 | 11.1 | 26.4 | 28.7 |
| 1 1 1 | 4.4535 | 19.92 | 2 | 230.4 | 52.0 | 26.5 | 22.2 |
| 0 2 0 | 4.2499 | 20.89 | 2 | 312.8 | 86.9 | 45.4 | 59.8 |
| 0 0 2 | 4.2403 | 20.93 | 2 | 100.9 | 9.0 | 12.3 | 4.3 |
| 2 0 0 | 4.0214 | 22.09 | 2 | 344.2 | 93.7 | 41.0 | 43.7 |
| 1 0 −2 | 3.9901 | 22.26 | 2 | 248.2 | 47.9 | 10.9 | 3.1 |
| 0 2 −1 | 3.8938 | 22.82 | 2 | 238.0 | 41.8 | 38.6 | 36.3 |
| 0 1 −2 | 3.8882 | 22.85 | 2 | 368.6 | 100.0 | 49.3 | 59.0 |
| 2 0 −1 | 3.8497 | 23.08 | 2 | 314.6 | 71.3 | 64.7 | 100.0 |
| 0 2 1 | 3.7118 | 23.96 | 2 | 322.4 | 69.4 | 36.2 | 29.1 |
| 0 1 2 | 3.7069 | 23.99 | 2 | 360.0 | 86.2 | 66.3 | 97.4 |
| 2 −1 0 | 3.7055 | 24.00 | 2 | 155.4 | 16.1 | 27.9 | 17.2 |
| 1 2 0 | 3.6842 | 24.14 | 2 | 87.9 | 5.1 | 26.4 | 15.2 |
| 1 1 −2 | 3.6573 | 24.32 | 2 | 183.2 | 21.7 | 39.2 | 33.1 |
| 2 1 0 | 3.5685 | 24.93 | 2 | 155.7 | 14.9 | 26.0 | 13.9 |
| 1 0 2 | 3.5501 | 25.06 | 2 | 256.3 | 39.8 | 46.2 | 43.4 |
| −2 1 1 | 3.5328 | 25.19 | 2 | 206.7 | 25.6 | 41.6 | 34.9 |
| 1 2 −1 | 3.5326 | 25.19 | 2 | 272.1 | 44.5 | 25.1 | 12.7 |
| 2 1 −1 | 3.4813 | 25.57 | 2 | 120.5 | 8.5 | 23.7 | 11.0 |
| 1 −2 1 | 3.4774 | 25.60 | 2 | 331.4 | 63.8 | 47.6 | 44.3 |
| 2 −1 1 | 3.2731 | 27.22 | 2 | 258.3 | 34.0 | 48.7 | 41.2 |
| 2 0 −2 | 3.1478 | 28.33 | 2 | 221.6 | 23.0 | 24.7 | 9.8 |
| 2 1 1 | 3.1257 | 28.53 | 2 | 258.9 | 30.9 | 23.3 | 8.7 |
| 0 2 −2 | 3.0956 | 28.82 | 2 | 23.0 | 0.2 | 26.9 | 11.3 |
| 2 −2 0 | 2.9947 | 29.81 | 2 | 205.5 | 17.7 | 22.2 | 7.2 |
| −2 2 1 | 2.8813 | 31.01 | 2 | 340.2 | 44.6 | 23.1 | 7.3 |
| −1 2 2 | 2.8635 | 31.21 | 2 | 211.6 | 17.0 | 28.7 | 11.1 |
| 2 2 0 | 2.8525 | 31.33 | 2 | 162.0 | 9.9 | 8.1 | 0.9 |
| 2 2 −1 | 2.8259 | 31.64 | 2 | 291.2 | 31.3 | 20.1 | 5.3 |
| 1 −2 2 | 2.8258 | 31.64 | 2 | 49.3 | 0.9 | 30.2 | 11.9 |
| 3 0 −1 | 2.6665 | 33.58 | 2 | 71.8 | 1.7 | 29.6 | 10.3 |
| 2 −1 2 | 2.6568 | 33.71 | 2 | 308.3 | 30.6 | 20.1 | 4.7 |
| 0 1 3 | 2.6357 | 33.99 | 2 | 222.1 | 15.6 | 14.7 | 2.5 |
| 1 2 2 | 2.6335 | 34.02 | 2 | 127.3 | 5.1 | 30.4 | 10.6 |
| 1 −3 1 | 2.5922 | 34.57 | 2 | 95.4 | 2.8 | 35.8 | 14.2 |
| −3 1 1 | 2.5661 | 34.94 | 2 | 96.7 | 2.8 | 48.4 | 25.5 |
| 2 1 2 | 2.5483 | 35.19 | 2 | 252.7 | 18.7 | 9.2 | 0.9 |
| −2 2 2 | 2.5220 | 35.57 | 2 | 59.6 | 1.0 | 39.2 | 16.2 |
| 1 −1 3 | 2.4965 | 35.94 | 2 | 194.4 | 10.6 | 26.5 | 7.2 |
| 3 0 1 | 2.4586 | 36.52 | 2 | 71.3 | 1.4 | 38.5 | 14.9 |
| 3 0 −2 | 2.4257 | 37.03 | 2 | 218.5 | 12.5 | 18.9 | 3.5 |
| 2 1 −3 | 2.3980 | 37.47 | 2 | 194.8 | 9.7 | 36.7 | 12.9 |
| 1 2 −3 | 2.3805 | 37.76 | 2 | 149.1 | 5.6 | 37.4 | 13.2 |
| −2 1 3 | 2.3693 | 37.95 | 2 | 233.6 | 13.6 | 14.1 | 1.9 |
| 3 1 −2 | 2.3265 | 38.67 | 2 | 150.8 | 5.4 | 34.9 | 11.0 |
| 1 −3 2 | 2.2960 | 39.21 | 2 | 100.5 | 2.3 | 45.1 | 18.0 |
| 0 2 3 | 2.2915 | 39.29 | 2 | 111.2 | 2.8 | 36.0 | 11.4 |
| −1 2 3 | 2.2902 | 39.31 | 2 | 155.3 | 5.5 | 37.6 | 12.4 |
| −3 2 1 | 2.2895 | 39.32 | 2 | 78.4 | 1.4 | 43.5 | 16.6 |
| 2 −3 1 | 2.2642 | 39.78 | 2 | 278.0 | 17.3 | 52.8 | 24.0 |
| 3 2 −1 | 2.2292 | 40.43 | 2 | 183.6 | 7.3 | 74.6 | 46.5 |
| 2 −1 3 | 2.1428 | 42.14 | 2 | 131.4 | 3.4 | 69.3 | 37.3 |
| 1 3 2 | 2.1411 | 42.17 | 2 | 163.3 | 5.2 | 76.2 | 45.0 |
| 1 2 3 | 2.1264 | 42.48 | 2 | 79.0 | 1.2 | 38.2 | 11.1 |
| 2 3 1 | 2.1219 | 42.57 | 2 | 259.8 | 13.0 | 29.9 | 6.8 |
| −3 2 2 | 2.1157 | 42.70 | 2 | 122.5 | 2.9 | 36.9 | 10.3 |
| −2 3 2 | 2.0994 | 43.05 | 2 | 73.9 | 1.0 | 36.3 | 9.8 |
| 3 0 −3 | 2.0985 | 43.07 | 2 | 198.6 | 7.4 | 52.5 | 20.6 |
| 3 2 −2 | 2.0978 | 43.09 | 2 | 191.6 | 6.9 | 62.6 | 29.3 |
| 0 4 −1 | 2.0909 | 43.24 | 2 | 216.9 | 8.7 | 61.2 | 27.8 |
| 0 1 −4 | 2.0866 | 43.33 | 2 | 173.0 | 5.5 | 48.6 | 17.4 |
| 1 1 −4 | 2.0850 | 43.36 | 2 | 252.8 | 11.8 | 34.2 | 8.6 |
| 1 −4 0 | 2.0796 | 43.48 | 2 | 197.2 | 7.1 | 39.2 | 11.3 |
| 3 2 1 | 2.0732 | 43.62 | 2 | 81.6 | 1.2 | 44.4 | 14.4 |
| 2 1 3 | 2.0697 | 43.70 | 2 | 204.2 | 7.6 | 43.5 | 13.8 |
| 0 3 −3 | 2.0637 | 43.83 | 2 | 234.2 | 9.9 | 44.5 | 14.3 |
| 2 −3 2 | 2.0409 | 44.35 | 2 | 251.8 | 11.1 | 50.2 | 17.9 |
| −1 1 4 | 2.0394 | 44.38 | 2 | 337.5 | 20.0 | 100.4 | 71.4 |
| 3 1 2 | 2.0371 | 44.44 | 2 | 157.6 | 4.3 | 48.4 | 16.6 |
| 0 4 1 | 2.0328 | 44.54 | 2 | 318.1 | 17.6 | 83.6 | 49.3 |
| 1 3 −3 | 2.0322 | 44.55 | 2 | 191.3 | 6.4 | 35.9 | 9.1 |
| 1 −4 1 | 2.0301 | 44.60 | 2 | 295.1 | 15.1 | 106.4 | 79.6 |
| 4 0 −1 | 2.0215 | 44.80 | 2 | 162.3 | 4.5 | 46.8 | 15.3 |
| −1 4 1 | 2.0096 | 45.08 | 2 | 140.6 | 3.3 | 42.3 | 12.4 |
| 4 −1 0 | 1.9784 | 45.83 | 2 | 292.6 | 13.9 | 69.7 | 32.6 |
| 1 −3 3 | 1.9673 | 46.10 | 2 | 380.2 | 23.2 | 98.4 | 64.2 |
| 3 −2 2 | 1.9621 | 46.23 | 2 | 166.3 | 4.4 | 68.8 | 31.3 |
| 1 −1 4 | 1.9602 | 46.28 | 2 | 339.7 | 18.4 | 96.1 | 60.9 |
| 2 1 −4 | 1.9562 | 46.38 | 2 | 217.3 | 7.5 | 45.2 | 13.4 |
| 0 3 3 | 1.9439 | 46.69 | 2 | 392.3 | 24.0 | 94.9 | 58.4 |
| 1 2 −4 | 1.9376 | 46.85 | 2 | 187.5 | 5.4 | 78.8 | 40.0 |
| 4 1 0 | 1.9357 | 46.90 | 2 | 324.0 | 16.2 | 88.8 | 50.8 |
| 1 4 1 | 1.9342 | 46.94 | 2 | 181.0 | 5.1 | 38.2 | 9.4 |
| 4 0 −2 | 1.9248 | 47.18 | 2 | 387.6 | 22.9 | 115.2 | 84.7 |
| 3 −3 1 | 1.9166 | 47.39 | 2 | 128.4 | 2.5 | 54.3 | 18.6 |
| 3 3 −1 | 1.9137 | 47.47 | 2 | 230.7 | 8.0 | 58.7 | 21.7 |
| 1 1 4 | 1.9022 | 47.78 | 2 | 371.5 | 20.5 | 97.6 | 59.5 |
| 1 4 −2 | 1.9010 | 47.81 | 2 | 363.4 | 19.6 | 95.9 | 57.4 |
| 2 3 2 | 1.8999 | 47.84 | 2 | 258.4 | 9.9 | 74.6 | 34.7 |
| 3 2 −3 | 1.8863 | 48.20 | 2 | 329.1 | 15.7 | 64.6 | 25.6 |
| 1 −4 2 | 1.8836 | 48.28 | 2 | 155.4 | 3.5 | 42.0 | 10.8 |
| 2 2 3 | 1.8805 | 48.36 | 2 | 196.7 | 5.6 | 48.6 | 14.5 |
| −3 2 3 | 1.8770 | 48.46 | 2 | 260.3 | 9.7 | 54.2 | 17.9 |
| −2 4 1 | 1.8759 | 48.49 | 2 | 321.4 | 14.8 | 70.5 | 30.3 |
| 4 −1 1 | 1.8756 | 48.50 | 2 | 281.0 | 11.3 | 69.0 | 29.0 |
| 3 2 2 | 1.8567 | 49.02 | 2 | 139.9 | 2.7 | 43.1 | 11.1 |
| 0 4 2 | 1.8559 | 49.05 | 2 | 150.9 | 3.2 | 61.6 | 22.7 |
| 0 2 4 | 1.8535 | 49.11 | 2 | 67.8 | 0.6 | 50.1 | 15.0 |
| −4 2 1 | 1.8506 | 49.20 | 2 | 314.8 | 13.7 | 76.5 | 34.8 |
| −2 3 3 | 1.8471 | 49.30 | 2 | 284.2 | 11.2 | 62.2 | 22.9 |
| 2 4 −1 | 1.8452 | 49.35 | 2 | 249.4 | 8.6 | 59.3 | 20.8 |
| 2 4 0 | 1.8421 | 49.44 | 2 | 261.7 | 9.4 | 82.3 | 39.9 |
| 4 1 1 | 1.8288 | 49.82 | 2 | 248.9 | 8.4 | 41.2 | 9.9 |
| 3 0 −4 | 1.7903 | 50.97 | 2 | 293.8 | 11.1 | 83.5 | 39.0 |
| 3 −3 2 | 1.7640 | 51.78 | 2 | 189.1 | 4.4 | 58.5 | 18.7 |
| −2 4 2 | 1.7562 | 52.03 | 2 | 270.6 | 8.9 | 65.4 | 23.1 |
| 3 1 3 | 1.7553 | 52.06 | 2 | 169.9 | 3.5 | 42.5 | 9.8 |
| 1 3 −4 | 1.7398 | 52.56 | 2 | 250.0 | 7.5 | 70.5 | 26.5 |
| 1 1 −5 | 1.6918 | 54.17 | 2 | 228.8 | 5.8 | 43.6 | 9.7 |
| 2 −2 4 | 1.6812 | 54.54 | 2 | 279.9 | 8.6 | 55.3 | 15.4 |
| 4 1 2 | 1.6692 | 54.96 | 2 | 191.0 | 3.9 | 44.7 | 9.9 |
| 2 3 3 | 1.6671 | 55.04 | 2 | 230.7 | 5.7 | 43.8 | 9.5 |
| −1 1 5 | 1.6595 | 55.31 | 2 | 252.4 | 6.8 | 56.7 | 15.8 |
| 2 3 −4 | 1.6564 | 55.43 | 2 | 174.6 | 3.2 | 45.9 | 10.3 |
| 2 0 −5 | 1.6482 | 55.73 | 2 | 144.7 | 2.2 | 49.7 | 12.0 |
| 3 2 3 | 1.6323 | 56.32 | 2 | 158.3 | 2.6 | 48.9 | 11.4 |
| 5 −1 0 | 1.5947 | 57.77 | 2 | 186.9 | 3.4 | 55.4 | 14.1 |
| 3 4 −2 | 1.5906 | 57.93 | 2 | 291.9 | 8.2 | 84.3 | 32.4 |
| 1 −5 2 | 1.5778 | 58.45 | 2 | 181.7 | 3.1 | 45.4 | 9.3 |
| 4 2 2 | 1.5628 | 59.06 | 2 | 128.4 | 1.5 | 60.2 | 16.0 |
| 1 −2 5 | 1.5436 | 59.87 | 2 | 189.6 | 3.2 | 50.7 | 11.1 |
| 4 3 1 | 1.5350 | 60.24 | 2 | 307.9 | 8.3 | 54.5 | 12.8 |
| 3 1 −5 | 1.5169 | 61.04 | 2 | 205.4 | 3.6 | 48.7 | 10.0 |
| −3 1 5 | 1.5031 | 61.66 | 2 | 234.5 | 4.6 | 70.7 | 20.7 |
| 3 4 −3 | 1.4978 | 61.90 | 2 | 282.3 | 6.6 | 66.5 | 18.2 |
| 2 0 5 | 1.4894 | 62.29 | 2 | 221.7 | 4.0 | 64.2 | 16.8 |
| 1 −5 3 | 1.4632 | 63.53 | 2 | 219.0 | 3.7 | 51.2 | 10.4 |
| −4 4 2 | 1.4406 | 64.65 | 2 | 255.5 | 4.9 | 59.5 | 13.7 |
| 4 4 −1 | 1.4399 | 64.69 | 2 | 226.5 | 3.8 | 56.1 | 12.2 |
| −1 3 5 | 1.4321 | 65.08 | 2 | 274.9 | 5.6 | 51.5 | 10.2 |
| 4 2 3 | 1.4159 | 65.92 | 2 | 232.9 | 3.9 | 49.4 | 9.2 |
| 5 1 2 | 1.4034 | 66.58 | 2 | 185.8 | 2.4 | 52.1 | 10.1 |
| 2 5 2 | 1.3991 | 66.81 | 2 | 331.8 | 7.7 | 64.9 | 15.6 |
| 4 −3 3 | 1.3939 | 67.09 | 2 | 136.6 | 1.3 | 50.0 | 9.2 |
| 2 −5 3 | 1.3885 | 67.39 | 2 | 162.8 | 1.8 | 50.8 | 9.5 |
| −2 5 3 | 1.3883 | 67.40 | 2 | 152.0 | 1.6 | 64.1 | 15.0 |
| 5 −3 1 | 1.3877 | 67.43 | 2 | 160.2 | 1.8 | 51.3 | 9.6 |
| 4 1 −5 | 1.3820 | 67.75 | 2 | 21.0 | 0.0 | 50.6 | 9.3 |
| 3 3 −5 | 1.3643 | 68.75 | 2 | 288.0 | 5.5 | 56.7 | 11.4 |
| 1 0 6 | 1.3598 | 69.01 | 2 | 295.5 | 5.7 | 52.7 | 9.8 |
| −4 4 3 | 1.3590 | 69.06 | 2 | 151.6 | 1.5 | 54.5 | 10.5 |
| −3 4 4 | 1.3572 | 69.16 | 2 | 85.9 | 0.5 | 58.4 | 12.0 |

### Limits

As a test, six supercells were drawn from the harmonic phonons' own distribution of displacements, with zero-point motion. This is the rms force that the harmonic constants miss in them, as a share of the whole, at the first of 100, 300 and 600 K where it passes 40%. A large share need not shift an element's mean frequency much.

| T (K) | All atoms of S11 | F | Ge | Np |
| --- | --- | --- | --- | --- |
| 300 | 43% | 42% | 43% | 43% |

Texture, absorption, anomalous scattering and diffuse scattering are left out. The peaks' angles have no error bar, since PET-OMat's relaxed structure is too far from DFT's for their lines to be compared. The neutron pattern is the nuclei's alone, with no magnetic lines. For these phonons DFT's structure of S11 was relaxed afresh in PET-OMat, which changed it by 9.9% in volume and up to 1.10 Å in an atom's place. Only the thermal motion and expansion come from the result, which can differ from the search's structure too. In S11 43% of the rms force at 300 K isn't harmonic, so its values at that temperature and above are rough. No separate long-range electric term is added to the phonons, so the splitting of longitudinal from transverse optical modes is missing at Γ and rough near it.

Relaxed in PET-OMat, S11 has the same structure as ordering F3-2 of S4, with no atom over 0.03 Å from its counterpart. So the thermal motion and expansion here are that one structure's, and can't tell those polymorphs apart.

## Local structure and the atoms' vibrations of polymorph S11

The potential here is PET-OMat (pet-omat-s v1.0.0), an open one that learned PBE and covers these elements. It has no spin–orbit coupling, and no bar covers that. Np is given a mass of 237.05, and the heat and damage of radioactive decay are left out.

Total scattering and X-ray absorption fine structure see distances between atoms, blurred by vibration. Neighbours tend to move together, so the blur is less than their separate motions would give. For two atoms joined by the unit vector d, the mean square relative displacement is σ² = d·U₁·d + d·U₂·d − 2⟨(d·u₁)(d·u₂)⟩, where U is an atom's own mean square displacement and the last term is summed over all the phonons with their phases.

### Polymorph S11

The phonons are PET-OMat's, from a supercell of 333 atoms and a mesh of 8×8×8 wave vectors. Distances are those of its static structure, with no thermal expansion.

#### Near contacts

Each row is a set of contacts that symmetry makes equal, in the first shell of its two elements. Two elements are listed if their shortest distance is within 1.25 times the larger of their nearest-neighbour distances. A shell ends at the widest gap in their distances that begins within 1.35 times the shortest. σ² is in Å². The last column is the share of the two atoms' separate motion at 300 K that their moving together removes.

| Pair | Length (Å) | In the primitive cell | σ² at 20 K | σ² at 100 K | σ² at 200 K | σ² at 300 K | σ² at 450 K | σ² at 600 K | Correlation |
| --- | --- | --- | --- | --- | --- | --- | --- | --- | --- |
| Ge–F | 1.884 | 1 | 0.0026 | 0.0027 | 0.0030 | 0.0036 | 0.0048 | 0.0061 | 92% |
| Ge–F | 1.905 | 1 | 0.0028 | 0.0029 | 0.0033 | 0.0040 | 0.0054 | 0.0068 | 86% |
| Ge–F | 1.908 | 1 | 0.0028 | 0.0028 | 0.0033 | 0.0040 | 0.0053 | 0.0067 | 85% |
| Ge–F | 1.917 | 1 | 0.0028 | 0.0029 | 0.0033 | 0.0041 | 0.0054 | 0.0069 | 92% |
| Ge–F | 1.926 | 1 | 0.0029 | 0.0030 | 0.0035 | 0.0043 | 0.0058 | 0.0074 | 92% |
| Ge–F | 1.934 | 1 | 0.0032 | 0.0035 | 0.0043 | 0.0056 | 0.0076 | 0.0099 | 92% |
| Ge–F | 1.955 | 1 | 0.0033 | 0.0036 | 0.0044 | 0.0057 | 0.0079 | 0.0101 | 77% |
| Ge–F | 1.957 | 1 | 0.0032 | 0.0034 | 0.0041 | 0.0052 | 0.0072 | 0.0092 | 79% |
| Ge–F | 1.974 | 1 | 0.0035 | 0.0038 | 0.0049 | 0.0065 | 0.0090 | 0.0117 | 77% |
| Ge–F | 2.040 | 1 | 0.0049 | 0.0064 | 0.0098 | 0.0137 | 0.0199 | 0.0261 | 55% |
| Ge–F | 2.106 | 1 | 0.0063 | 0.0105 | 0.0178 | 0.0258 | 0.0379 | 0.0502 | 24% |
| Ge–F | 2.137 | 1 | 0.0053 | 0.0068 | 0.0104 | 0.0146 | 0.0212 | 0.0279 | 63% |
| Ge–F | 2.334 | 1 | 0.0086 | 0.0180 | 0.0328 | 0.0482 | 0.0716 | 0.0952 | −7% |
| Ge–F | 2.342 | 1 | 0.0069 | 0.0125 | 0.0220 | 0.0319 | 0.0472 | 0.0626 | 8% |
| Ge–F | 2.350 | 1 | 0.0068 | 0.0110 | 0.0189 | 0.0273 | 0.0402 | 0.0533 | 29% |
| Np–F | 2.054 | 1 | 0.0020 | 0.0020 | 0.0021 | 0.0025 | 0.0032 | 0.0039 | 92% |
| Np–F | 2.059 | 1 | 0.0019 | 0.0020 | 0.0021 | 0.0024 | 0.0031 | 0.0038 | 91% |
| Np–F | 2.084 | 1 | 0.0022 | 0.0022 | 0.0025 | 0.0030 | 0.0039 | 0.0049 | 90% |
| Np–F | 2.127 | 1 | 0.0025 | 0.0027 | 0.0033 | 0.0042 | 0.0057 | 0.0074 | 85% |
| Np–F | 2.141 | 1 | 0.0027 | 0.0030 | 0.0038 | 0.0049 | 0.0068 | 0.0088 | 74% |
| Np–F | 2.153 | 1 | 0.0029 | 0.0035 | 0.0048 | 0.0064 | 0.0091 | 0.0118 | 77% |
| Np–F | 2.208 | 1 | 0.0028 | 0.0029 | 0.0036 | 0.0046 | 0.0063 | 0.0081 | 78% |
| Np–F | 2.218 | 1 | 0.0029 | 0.0031 | 0.0038 | 0.0049 | 0.0067 | 0.0087 | 72% |
| Np–F | 2.219 | 1 | 0.0034 | 0.0044 | 0.0063 | 0.0086 | 0.0123 | 0.0161 | 66% |
| Np–F | 2.227 | 1 | 0.0031 | 0.0034 | 0.0043 | 0.0057 | 0.0079 | 0.0102 | 70% |
| Np–F | 2.275 | 1 | 0.0035 | 0.0042 | 0.0058 | 0.0079 | 0.0112 | 0.0146 | 66% |
| Np–F | 2.276 | 1 | 0.0031 | 0.0035 | 0.0046 | 0.0060 | 0.0084 | 0.0110 | 68% |
| Np–F | 2.281 | 1 | 0.0032 | 0.0037 | 0.0049 | 0.0065 | 0.0092 | 0.0120 | 70% |
| Np–F | 2.282 | 1 | 0.0031 | 0.0034 | 0.0044 | 0.0057 | 0.0080 | 0.0104 | 76% |
| Np–F | 2.283 | 1 | 0.0031 | 0.0034 | 0.0045 | 0.0059 | 0.0083 | 0.0108 | 69% |
| Np–F | 2.284 | 1 | 0.0031 | 0.0034 | 0.0045 | 0.0059 | 0.0082 | 0.0107 | 75% |
| Np–F | 2.285 | 1 | 0.0033 | 0.0036 | 0.0046 | 0.0061 | 0.0085 | 0.0111 | 71% |
| Np–F | 2.291 | 1 | 0.0031 | 0.0035 | 0.0047 | 0.0062 | 0.0087 | 0.0114 | 75% |
| Np–F | 2.298 | 1 | 0.0032 | 0.0035 | 0.0045 | 0.0060 | 0.0084 | 0.0109 | 71% |
| Np–F | 2.301 | 1 | 0.0037 | 0.0043 | 0.0060 | 0.0082 | 0.0116 | 0.0152 | 63% |
| Np–F | 2.305 | 1 | 0.0035 | 0.0041 | 0.0057 | 0.0077 | 0.0109 | 0.0143 | 61% |
| Np–F | 2.310 | 1 | 0.0039 | 0.0048 | 0.0070 | 0.0096 | 0.0138 | 0.0181 | 55% |
| Np–F | 2.312 | 1 | 0.0035 | 0.0041 | 0.0056 | 0.0076 | 0.0108 | 0.0141 | 60% |
| Np–F | 2.316 | 1 | 0.0032 | 0.0037 | 0.0049 | 0.0066 | 0.0092 | 0.0120 | 69% |
| Np–F | 2.323 | 1 | 0.0036 | 0.0042 | 0.0058 | 0.0078 | 0.0111 | 0.0146 | 60% |
| Np–F | 2.334 | 1 | 0.0038 | 0.0043 | 0.0060 | 0.0081 | 0.0116 | 0.0151 | 63% |
| Np–F | 2.348 | 1 | 0.0037 | 0.0044 | 0.0062 | 0.0084 | 0.0121 | 0.0158 | 57% |
| Np–F | 2.350 | 1 | 0.0035 | 0.0044 | 0.0063 | 0.0086 | 0.0123 | 0.0161 | 54% |
| Np–F | 2.350 | 1 | 0.0033 | 0.0037 | 0.0050 | 0.0066 | 0.0094 | 0.0122 | 67% |
| Np–F | 2.355 | 1 | 0.0035 | 0.0039 | 0.0055 | 0.0074 | 0.0104 | 0.0136 | 71% |
| Np–F | 2.357 | 1 | 0.0035 | 0.0044 | 0.0063 | 0.0087 | 0.0124 | 0.0162 | 64% |
| Np–F | 2.358 | 1 | 0.0033 | 0.0038 | 0.0053 | 0.0072 | 0.0102 | 0.0133 | 76% |
| Np–F | 2.364 | 1 | 0.0043 | 0.0053 | 0.0079 | 0.0110 | 0.0160 | 0.0210 | 43% |
| Np–F | 2.371 | 1 | 0.0041 | 0.0050 | 0.0074 | 0.0103 | 0.0148 | 0.0194 | 60% |
| Np–F | 2.374 | 1 | 0.0036 | 0.0044 | 0.0064 | 0.0088 | 0.0126 | 0.0165 | 60% |
| Np–F | 2.388 | 1 | 0.0039 | 0.0050 | 0.0074 | 0.0102 | 0.0147 | 0.0193 | 45% |
| Np–F | 2.406 | 1 | 0.0037 | 0.0043 | 0.0060 | 0.0082 | 0.0116 | 0.0152 | 68% |
| Np–F | 2.418 | 1 | 0.0037 | 0.0044 | 0.0064 | 0.0087 | 0.0124 | 0.0163 | 68% |

Where a shell is narrow, a measurement sees its thermal σ² and the static variance of its lengths added together. By kind, and split at any gap of over 0.2 Å, these are:

| Pair | Contacts in the primitive cell | Mean length (Å) | Static variance (Å²) | Thermal σ² at 20 K (Å²) | At 300 K | Range of lengths (Å) | Range of σ² at 300 K |
| --- | --- | --- | --- | --- | --- | --- | --- |
| Ge–F | 15 | 2.045 | 0.0270 | 0.0044 | 0.0136 | 1.884 to 2.350 | 0.0036 to 0.0482 |
| Np–F | 38 | 2.281 | 0.0086 | 0.0033 | 0.0069 | 2.054 to 2.418 | 0.0024 to 0.0110 |

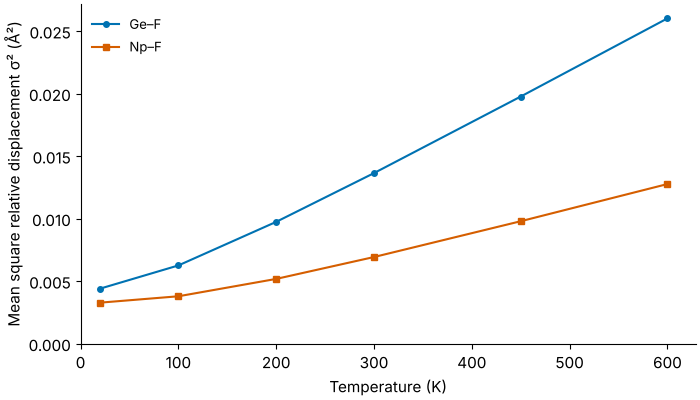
The mean σ² of each kind of near contact in S11. A stiff bond has a small value that rises slowly.

#### Pair distribution

Every pair within 13.5 Å adds a Gaussian of variance σ² at its distance. With ρᵢⱼ(r) the pairs of two elements per Å and per atom, each counted from both of its atoms, ρ the atoms per Å³ and w an element's weight, G(r) = Σ wᵢ·wⱼ·ρᵢⱼ(r)/(⟨w⟩²·r) − 4πr·ρ. Here ρ = 1/17.190. For X-rays w is taken as the atomic number, and for neutrons it is the natural element's scattering length in pymatgen's table. At 300 K, in 1/Å²:

| r (Å) | X-rays | neutrons |
| --- | --- | --- |
| 1.20 | −0.88 | −0.88 |
| 1.30 | −0.95 | −0.95 |
| 1.40 | −1.02 | −1.02 |
| 1.50 | −1.10 | −1.10 |
| 1.60 | −1.17 | −1.17 |
| 1.70 | −1.24 | −1.23 |
| 1.80 | −1.13 | −0.95 |
| 1.90 | −0.59 | 0.15 |
| 2.00 | −0.32 | 0.11 |
| 2.10 | 0.51 | 0.45 |
| 2.20 | 1.81 | 1.48 |
| 2.30 | 3.25 | 2.71 |
| 2.40 | 1.44 | 1.30 |
| 2.50 | −0.74 | −0.17 |
| 2.60 | −1.37 | 0.01 |
| 2.70 | −1.38 | 0.65 |
| 2.80 | −1.43 | 0.69 |
| 2.90 | −1.59 | 0.19 |
| 3.00 | −1.76 | −0.39 |
| 3.10 | −1.89 | −0.82 |
| 3.20 | −1.99 | −1.11 |
| 3.30 | −2.09 | −1.31 |
| 3.40 | −2.17 | −1.46 |
| 3.50 | −2.23 | −1.55 |
| 3.60 | −2.17 | −1.55 |
| 3.70 | −1.91 | −1.39 |
| 3.80 | −1.30 | −1.06 |
| 3.90 | −0.04 | −0.59 |
| 4.00 | 0.02 | −0.23 |
| 4.10 | 0.38 | 0.42 |
| 4.20 | 1.22 | 1.11 |
| 4.30 | 1.39 | 1.37 |
| 4.40 | 3.53 | 1.65 |
| 4.50 | 7.42 | 2.07 |
| 4.60 | 6.53 | 1.78 |
| 4.70 | 2.32 | 1.09 |
| 4.80 | 0.23 | 0.74 |
| 4.90 | −0.29 | 0.55 |
| 5.00 | −0.63 | 0.28 |
| 5.10 | −0.89 | 0.02 |
| 5.20 | −1.12 | −0.21 |
| 5.30 | −1.34 | −0.41 |
| 5.40 | −1.43 | −0.56 |
| 5.50 | −1.21 | −0.64 |
| 5.60 | −0.73 | −0.68 |
| 5.70 | −0.22 | −0.71 |
| 5.80 | −0.11 | −0.77 |
| 5.90 | −0.50 | −0.81 |
| 6.00 | −0.66 | −0.67 |
| 6.10 | −0.20 | −0.32 |
| 6.20 | 0.63 | 0.14 |
| 6.30 | 1.76 | 0.67 |
| 6.40 | 2.47 | 1.09 |
| 6.50 | 1.75 | 1.03 |
| 6.60 | 0.40 | 0.60 |
| 6.70 | −0.47 | 0.17 |
| 6.80 | −0.99 | −0.13 |
| 6.90 | −1.44 | −0.36 |
| 7.00 | −1.64 | −0.49 |
| 7.10 | −1.63 | −0.56 |
| 7.20 | −1.68 | −0.61 |
| 7.30 | −1.78 | −0.65 |
| 7.40 | −1.84 | −0.68 |
| 7.50 | −1.80 | −0.68 |
| 7.60 | −1.69 | −0.65 |
| 7.70 | −1.60 | −0.57 |
| 7.80 | −1.49 | −0.43 |
| 7.90 | −1.16 | −0.24 |
| 8.00 | −0.80 | −0.09 |

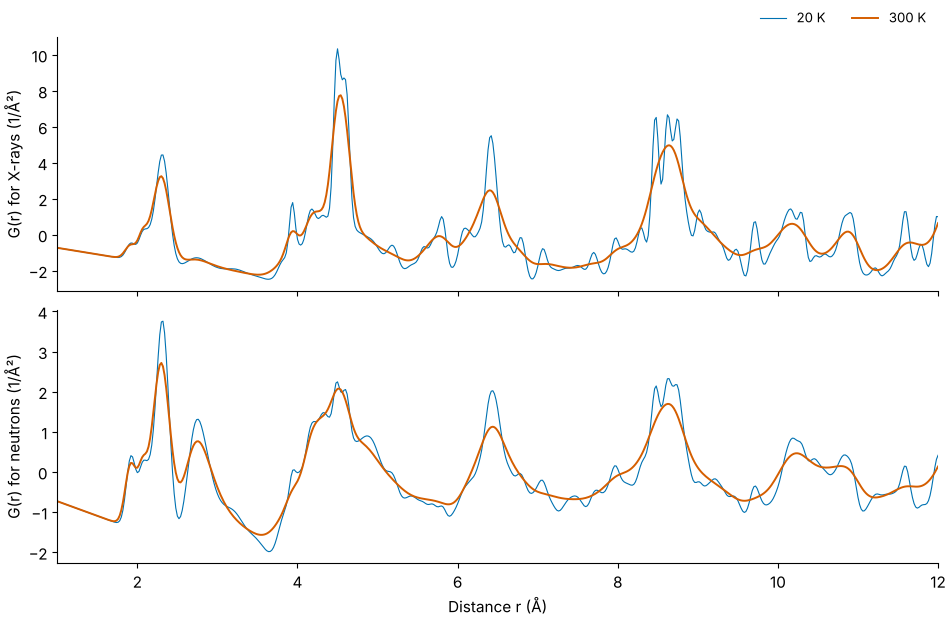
The reduced pair distribution function of S11 at 20 and 300 K, weighted for X-rays and for neutrons. The peaks' widths come from harmonic vibration alone, with no instrument's blur.

#### Kinetic energies and isotopes

An atom's kinetic energy K is half of its share of every mode's energy, and its mean force constant is its mass times its mean square angular frequency. K exceeds the classical 3kT/2 by an amount that, when hot, goes as the force constant over the mass, so among one element's sites the stiffest draws the heavy isotopes most. Modes too soft to count elsewhere are given their classical energy here. For a nominal isotope one unit heavier than the element's mean mass m, whether or not it has one, ln β = (K/kT − 3/2)/(m + 1), to first order in the mass. For the first site below at 300 K that is (43.391/25.852 − 1.5)/(19.00 + 1) = 8.92×10⁻³. Between two phases at equilibrium the difference of their 1000 ln β is the vibrational part of the fractionation, per thousand. In the heaviest elements the nucleus's size matters more.

| Element | Atoms | Nearest neighbour (Å) | K at 20 K (meV) | K at 300 K | K at 600 K | Force constant (N/m) | 1000 ln β at 300 K | At 600 K |
| --- | --- | --- | --- | --- | --- | --- | --- | --- |
| F | 1 | 1.974 | 20.647 | 43.391 | 79.946 | 73 | 8.92 | 2.31 |
| F | 1 | 1.884 | 24.420 | 45.035 | 80.823 | 100 | 12.10 | 3.16 |
| F | 1 | 2.282 | 20.406 | 43.030 | 79.744 | 67 | 8.22 | 2.12 |
| F | 1 | 1.905 | 22.406 | 44.218 | 80.392 | 87 | 10.52 | 2.74 |
| F | 1 | 1.957 | 22.328 | 43.755 | 80.127 | 78 | 9.63 | 2.49 |
| F | 1 | 1.934 | 21.234 | 43.550 | 80.025 | 75 | 9.23 | 2.39 |
| F | 1 | 2.218 | 21.833 | 43.674 | 80.085 | 77 | 9.47 | 2.45 |
| F | 1 | 2.312 | 19.545 | 42.653 | 79.543 | 60 | 7.49 | 1.92 |
| F | 1 | 2.141 | 20.236 | 43.515 | 80.020 | 75 | 9.16 | 2.38 |
| F | 1 | 2.227 | 20.883 | 43.107 | 79.781 | 68 | 8.37 | 2.15 |
| F | 1 | 2.127 | 20.791 | 43.696 | 80.118 | 78 | 9.51 | 2.48 |
| F | 1 | 2.059 | 21.678 | 44.808 | 80.755 | 98 | 11.66 | 3.09 |
| F | 1 | 2.285 | 22.953 | 43.936 | 80.213 | 81 | 9.98 | 2.57 |
| F | 1 | 2.301 | 22.382 | 43.655 | 80.063 | 76 | 9.43 | 2.42 |
| F | 1 | 2.276 | 22.110 | 43.649 | 80.066 | 76 | 9.42 | 2.43 |
| F | 1 | 2.106 | 19.038 | 42.675 | 79.569 | 61 | 7.54 | 1.95 |
| F | 1 | 2.208 | 22.159 | 43.778 | 80.140 | 79 | 9.67 | 2.50 |
| F | 1 | 2.305 | 19.955 | 42.677 | 79.553 | 61 | 7.54 | 1.93 |
| F | 1 | 2.281 | 21.399 | 43.314 | 79.890 | 71 | 8.77 | 2.26 |
| F | 1 | 2.310 | 20.300 | 42.741 | 79.584 | 62 | 7.66 | 1.96 |
| F | 1 | 2.153 | 20.191 | 43.334 | 79.920 | 72 | 8.81 | 2.29 |
| F | 1 | 1.955 | 21.129 | 43.397 | 79.943 | 73 | 8.94 | 2.31 |
| F | 1 | 2.054 | 22.368 | 44.935 | 80.814 | 100 | 11.91 | 3.15 |
| F | 1 | 2.084 | 20.746 | 43.995 | 80.293 | 84 | 10.09 | 2.65 |
| F | 1 | 2.040 | 20.222 | 42.983 | 79.724 | 66 | 8.13 | 2.10 |
| F | 1 | 1.908 | 22.655 | 44.198 | 80.379 | 86 | 10.48 | 2.73 |
| F | 1 | 1.926 | 22.644 | 44.232 | 80.388 | 86 | 10.55 | 2.74 |
| F | 1 | 1.917 | 23.326 | 44.362 | 80.452 | 88 | 10.80 | 2.80 |
| Ge | 1 | 1.955 | 14.387 | 41.073 | 78.730 | 136 | 1.21 | 0.31 |
| Ge | 1 | 1.905 | 15.736 | 42.046 | 79.252 | 198 | 1.72 | 0.45 |
| Ge | 1 | 1.884 | 15.824 | 42.169 | 79.319 | 206 | 1.78 | 0.46 |
| Ge | 1 | 1.957 | 13.747 | 40.922 | 78.651 | 127 | 1.13 | 0.29 |
| Np | 1 | 2.059 | 11.607 | 40.681 | 78.541 | 375 | not calculated | not calculated |
| Np | 1 | 2.153 | 11.539 | 40.395 | 78.380 | 312 | not calculated | not calculated |
| Np | 1 | 2.208 | 11.407 | 40.287 | 78.323 | 290 | not calculated | not calculated |
| Np | 1 | 2.141 | 11.437 | 40.278 | 78.319 | 289 | not calculated | not calculated |
| Np | 1 | 2.054 | 11.627 | 40.709 | 78.557 | 381 | not calculated | not calculated |

### Limits

As a test, six supercells were drawn from the harmonic phonons' own distribution of displacements, with zero-point motion. This is the rms force that the harmonic constants miss in them, as a share of the whole, at the first of 100, 300 and 600 K where it passes 40%. A large share need not shift an element's mean frequency much.

| T (K) | All atoms of S11 | F | Ge | Np |
| --- | --- | --- | --- | --- |
| 300 | 43% | 42% | 43% | 43% |

The motion is harmonic, so the peaks are symmetric. These values have no error bar of their own. For these phonons DFT's structure of S11 was relaxed afresh in PET-OMat, which changed it by 9.9% in volume and up to 1.10 Å in an atom's place. The phonons are those of the result, which can differ from the search's structure too. The potential has no spins, so magnetic order, its heat capacity and its coupling to the lattice are left out. In S11 43% of the rms force at 300 K isn't harmonic, so its values at that temperature and above are rough. No separate long-range electric term is added to the phonons, so the splitting of longitudinal from transverse optical modes is missing at Γ and rough near it.

Relaxed in PET-OMat, S11 has the same structure as ordering F3-2 of S4, with no atom over 0.03 Å from its counterpart. So these values are that one structure's, and can't tell those polymorphs apart.

## Optical properties of Np5Ge4F28 in polymorph S11

It is one ordered structure, in space group P1.

#### Set-up

The cell has 37 atoms, and these vectors in Å, which fix the axes x, y and z and all fractional coordinates: a₁ = (8.0958, -0.1517, 0.1996); a₂ = (-0.0205, 8.4799, 0.2378); a₃ = (0.9910, 0.2568, 8.4663). The ground state is that of r²SCAN+rVV10 in VASP, at 600 eV on a 2×2×2 mesh, with 327 valence electrons. A Hubbard U − J of 5.3 eV on the f shell of Np is added, as calculated in VASP for this composition, chosen within the range tried to match HSE06's gap, and the structure is kept as it was relaxed, without a U and with the relaxation's own spins. The spins are in the lowest collinear order that was found for a cell of 37 atoms, with opposed sublattices.

```
       N       E                     dE             d eps       ncg     rms          rms(c)
DAV:   1     0.745120280061E+04    0.74512E+04   -0.13838E+05  9160   0.359E+03
DAV:   2     0.197697058607E+04   -0.54742E+04   -0.49772E+04  7496   0.139E+03
DAV:   3    -0.114649922301E+03   -0.20916E+04   -0.18196E+04  9752   0.522E+02
DAV:   4    -0.685561322419E+03   -0.57091E+03   -0.52295E+03 10424   0.282E+02
DAV:   5    -0.745290308968E+03   -0.59729E+02   -0.58945E+02 11280   0.112E+02
DAV:   6    -0.749424048304E+03   -0.41337E+01   -0.40991E+01 12616   0.290E+01    0.401E+01
DAV:   7    -0.646168514506E+03    0.10326E+03   -0.25458E+01  9064   0.341E+01    0.387E+01
DAV:   8    -0.647849637084E+03   -0.16811E+01   -0.31819E+00 11368   0.625E+00    0.366E+01
DAV:   9    -0.654759096367E+03   -0.69095E+01   -0.13383E+01 12664   0.204E+01    0.268E+01
DAV:  10    -0.654871754405E+03   -0.11266E+00   -0.36503E+01 12648   0.444E+01    0.187E+01
DAV:  11    -0.657435739779E+03   -0.25640E+01   -0.91149E+00  8632   0.123E+01    0.173E+01
DAV:  12    -0.660091915270E+03   -0.26562E+01   -0.19206E+00 12736   0.221E+01    0.122E+01
DAV:  13    -0.661690265925E+03   -0.15984E+01   -0.27351E+00 12344   0.181E+01    0.620E+00
DAV:  14    -0.662669735681E+03   -0.97947E+00   -0.67226E-01  9272   0.555E+00    0.529E+00
DAV:  15    -0.663122874085E+03   -0.45314E+00   -0.56650E-01 12344   0.107E+01    0.330E+00
DAV:  16    -0.663228340701E+03   -0.10547E+00   -0.36999E-01 10184   0.317E+00    0.278E+00
DAV:  17    -0.663213506964E+03    0.14834E-01   -0.35193E-02 10856   0.146E+00    0.264E+00
DAV:  18    -0.663421091426E+03   -0.20758E+00   -0.16174E-01 12784   0.644E+00    0.162E+00
DAV:  19    -0.663522313363E+03   -0.10122E+00   -0.13898E-01 12032   0.299E+00    0.129E+00
DAV:  20    -0.663560349804E+03   -0.38036E-01   -0.46105E-02 10872   0.142E+00    0.126E+00
DAV:  21    -0.663690318201E+03   -0.12997E+00   -0.24465E-02 12640   0.195E+00    0.108E+00
DAV:  22    -0.663883205037E+03   -0.19289E+00   -0.61746E-02 12800   0.309E+00    0.942E-01
DAV:  23    -0.664045267798E+03   -0.16206E+00   -0.70043E-02 12960   0.233E+00    0.863E-01
DAV:  24    -0.664143638965E+03   -0.98371E-01   -0.48914E-02 12440   0.158E+00    0.791E-01
DAV:  25    -0.664195937460E+03   -0.52298E-01   -0.28195E-02 10456   0.886E-01    0.734E-01
DAV:  26    -0.664264326218E+03   -0.68389E-01   -0.16309E-02 12568   0.179E+00    0.565E-01
DAV:  27    -0.664355937891E+03   -0.91612E-01   -0.39998E-02 12880   0.193E+00    0.590E-01
DAV:  28    -0.664368286792E+03   -0.12349E-01   -0.32275E-02  8536   0.734E-01    0.623E-01
DAV:  29    -0.664366637996E+03    0.16488E-02   -0.29347E-03 10208   0.246E-01    0.631E-01
DAV:  30    -0.664366971701E+03   -0.33371E-03   -0.55990E-04 10872   0.746E-02    0.637E-01
DAV:  31    -0.664368358394E+03   -0.13867E-02   -0.16533E-05  5528   0.596E-02    0.636E-01
DAV:  32    -0.664372115125E+03   -0.37567E-02   -0.11221E-03 11056   0.366E-01    0.708E-01
DAV:  33    -0.664412686884E+03   -0.40572E-01   -0.84174E-03 12320   0.115E+00    0.567E-01
DAV:  34    -0.664472835525E+03   -0.60149E-01   -0.26802E-02 12888   0.177E+00    0.528E-01
DAV:  35    -0.664477923650E+03   -0.50881E-02   -0.99822E-03  8504   0.389E-01    0.529E-01
DAV:  36    -0.664474902289E+03    0.30214E-02   -0.81523E-04 10040   0.211E-01    0.539E-01
DAV:  37    -0.664495422047E+03   -0.20520E-01   -0.43573E-03 12496   0.811E-01    0.488E-01
DAV:  38    -0.664556435183E+03   -0.61013E-01   -0.54320E-02 12544   0.227E+00    0.517E-01
DAV:  39    -0.664554513493E+03    0.19217E-02   -0.10118E-02  9448   0.562E-01    0.440E-01
DAV:  40    -0.664563015445E+03   -0.85020E-02   -0.26240E-03 10640   0.445E-01    0.417E-01
DAV:  41    -0.664579964523E+03   -0.16949E-01   -0.98696E-03 12600   0.809E-01    0.363E-01
DAV:  42    -0.664591486230E+03   -0.11522E-01   -0.71740E-03 12392   0.595E-01    0.294E-01
DAV:  43    -0.664595605943E+03   -0.41197E-02   -0.26754E-03 10888   0.265E-01    0.278E-01
DAV:  44    -0.664596112203E+03   -0.50626E-03   -0.86642E-04  8456   0.110E-01    0.274E-01
DAV:  45    -0.664596243098E+03   -0.13089E-03   -0.98858E-05  9144   0.349E-02    0.271E-01
DAV:  46    -0.664597685085E+03   -0.14420E-02   -0.59749E-05  6240   0.917E-02    0.263E-01
DAV:  47    -0.664616492575E+03   -0.18807E-01   -0.20329E-02 12304   0.121E+00    0.227E-01
DAV:  48    -0.664620834477E+03   -0.43419E-02   -0.39449E-03 10496   0.315E-01    0.232E-01
DAV:  49    -0.664620768443E+03    0.66034E-04   -0.66061E-04  8912   0.128E-01    0.231E-01
DAV:  50    -0.664620513403E+03    0.25504E-03   -0.11852E-04  8424   0.509E-02    0.231E-01
DAV:  51    -0.664619865332E+03    0.64807E-03   -0.23270E-05  5424   0.381E-02    0.234E-01
DAV:  52    -0.664632724109E+03   -0.12859E-01   -0.71412E-03 11872   0.739E-01    0.213E-01
DAV:  53    -0.664636903635E+03   -0.41795E-02   -0.20220E-03 12304   0.284E-01    0.200E-01
DAV:  54    -0.664640024424E+03   -0.31208E-02   -0.79077E-04 11720   0.201E-01    0.192E-01
DAV:  55    -0.664648224707E+03   -0.82003E-02   -0.32255E-03 12280   0.568E-01    0.193E-01
DAV:  56    -0.664656770920E+03   -0.85462E-02   -0.38408E-03 12400   0.537E-01    0.184E-01
DAV:  57    -0.664664242909E+03   -0.74720E-02   -0.32694E-03 11808   0.461E-01    0.166E-01
DAV:  58    -0.664666042825E+03   -0.17999E-02   -0.21336E-03  9216   0.176E-01    0.163E-01
DAV:  59    -0.664666449752E+03   -0.40693E-03   -0.34108E-04  6976   0.686E-02    0.163E-01
DAV:  60    -0.664666373372E+03    0.76380E-04   -0.42520E-05  6392   0.295E-02    0.163E-01
DAV:  61    -0.664666081813E+03    0.29156E-03   -0.39768E-06  4136   0.211E-02    0.164E-01
DAV:  62    -0.664678499161E+03   -0.12417E-01   -0.60438E-03 11728   0.864E-01    0.135E-01
DAV:  63    -0.664680168789E+03   -0.16696E-02   -0.15140E-03 10632   0.172E-01    0.131E-01
DAV:  64    -0.664680935572E+03   -0.76678E-03   -0.14126E-04  8752   0.681E-02    0.129E-01
DAV:  65    -0.664681782124E+03   -0.84655E-03   -0.54057E-05  6520   0.569E-02    0.127E-01
DAV:  66    -0.664690581175E+03   -0.87991E-02   -0.35773E-03 11456   0.637E-01    0.119E-01
DAV:  67    -0.664696956708E+03   -0.63755E-02   -0.32005E-03 12328   0.516E-01    0.117E-01
DAV:  68    -0.664697429015E+03   -0.47231E-03   -0.11485E-03  8200   0.172E-01    0.109E-01
DAV:  69    -0.664701932283E+03   -0.45033E-02   -0.10844E-03 11736   0.363E-01    0.103E-01
DAV:  70    -0.664708938659E+03   -0.70064E-02   -0.26877E-03 11800   0.571E-01    0.104E-01
DAV:  71    -0.664714434041E+03   -0.54954E-02   -0.29552E-03 11952   0.461E-01    0.115E-01
DAV:  72    -0.664717601784E+03   -0.31677E-02   -0.15126E-03 11552   0.307E-01    0.111E-01
DAV:  73    -0.664717976156E+03   -0.37437E-03   -0.10106E-03  7656   0.112E-01    0.117E-01
DAV:  74    -0.664718208668E+03   -0.23251E-03   -0.51180E-05  6816   0.497E-02    0.116E-01
DAV:  75    -0.664717588972E+03    0.61970E-03   -0.34697E-05  5912   0.844E-02    0.122E-01
DAV:  76    -0.664717411617E+03    0.17736E-03   -0.47658E-05  6600   0.339E-02    0.126E-01
DAV:  77    -0.664717119101E+03    0.29252E-03   -0.12759E-05  4712   0.497E-02    0.124E-01
DAV:  78    -0.664719153950E+03   -0.20348E-02   -0.17793E-04  9320   0.203E-01    0.120E-01
DAV:  79    -0.664718755017E+03    0.39893E-03   -0.33364E-05  6328   0.555E-02    0.127E-01
DAV:  80    -0.664716721078E+03    0.20339E-02   -0.25319E-04  9040   0.176E-01    0.146E-01
DAV:  81    -0.664714195492E+03    0.25256E-02   -0.48761E-04 11224   0.217E-01    0.176E-01
DAV:  82    -0.664713258577E+03    0.93692E-03   -0.36054E-04 10776   0.150E-01    0.168E-01
DAV:  83    -0.664713285721E+03   -0.27144E-04   -0.15320E-04  6552   0.481E-02    0.166E-01
DAV:  84    -0.664714270023E+03   -0.98430E-03   -0.30818E-05  5504   0.942E-02    0.177E-01
DAV:  85    -0.664714763835E+03   -0.49381E-03   -0.67700E-05  8272   0.806E-02    0.191E-01
DAV:  86    -0.664715623748E+03   -0.85991E-03   -0.10620E-04  9088   0.779E-02    0.180E-01
DAV:  87    -0.664713881470E+03    0.17423E-02   -0.14595E-04  8520   0.186E-01    0.192E-01
DAV:  88    -0.664714019921E+03   -0.13845E-03   -0.41682E-05  6344   0.349E-02    0.189E-01
DAV:  89    -0.664713513606E+03    0.50632E-03   -0.11961E-05  4528   0.539E-02    0.194E-01
DAV:  90    -0.664713557477E+03   -0.43871E-04   -0.11004E-05  4456   0.215E-02    0.192E-01
DAV:  91    -0.664713787959E+03   -0.23048E-03   -0.23863E-06  3728   0.233E-02    0.190E-01
DAV:  92    -0.664715404294E+03   -0.16163E-02   -0.24674E-04 10024   0.193E-01    0.156E-01
DAV:  93    -0.664715529206E+03   -0.12491E-03   -0.96116E-05  8768   0.645E-02    0.167E-01
DAV:  94    -0.664715311300E+03    0.21791E-03   -0.11399E-05  4312   0.341E-02    0.169E-01
DAV:  95    -0.664715607616E+03   -0.29632E-03   -0.51997E-06  4080   0.402E-02    0.169E-01
DAV:  96    -0.664712286826E+03    0.33208E-02   -0.60977E-04 11496   0.319E-01    0.193E-01
DAV:  97    -0.664710501169E+03    0.17857E-02   -0.50198E-04 12176   0.265E-01    0.186E-01
DAV:  98    -0.664719197172E+03   -0.86960E-02   -0.40046E-03 11768   0.759E-01    0.167E-01
DAV:  99    -0.664720351624E+03   -0.11545E-02   -0.79497E-04 10600   0.135E-01    0.176E-01
DAV: 100    -0.664720474735E+03   -0.12311E-03   -0.97927E-05  6866   0.391E-02    0.179E-01
DAV: 101    -0.664719637981E+03    0.83675E-03   -0.25474E-05  4960   0.811E-02    0.188E-01
DAV: 102    -0.664721712311E+03   -0.20743E-02   -0.17851E-04  8792   0.197E-01    0.162E-01
DAV: 103    -0.664721126659E+03    0.58565E-03   -0.21569E-05  4960   0.740E-02    0.173E-01
DAV: 104    -0.664721557002E+03   -0.43034E-03   -0.17766E-05  4816   0.607E-02    0.172E-01
DAV: 105    -0.664720119439E+03    0.14376E-02   -0.14856E-04  9120   0.191E-01    0.172E-01
DAV: 106    -0.664720444425E+03   -0.32499E-03   -0.32261E-05  5816   0.483E-02    0.168E-01
DAV: 107    -0.664723958625E+03   -0.35142E-02   -0.86638E-04 11232   0.340E-01    0.153E-01
DAV: 108    -0.664724533726E+03   -0.57510E-03   -0.24297E-04 10144   0.916E-02    0.162E-01
DAV: 109    -0.664722455743E+03    0.20780E-02   -0.31992E-04  9992   0.231E-01    0.179E-01
DAV: 110    -0.664722391029E+03    0.64714E-04   -0.85336E-05  6816   0.464E-02    0.177E-01
DAV: 111    -0.664723031505E+03   -0.64048E-03   -0.13858E-05  4592   0.713E-02    0.181E-01
DAV: 112    -0.664725944860E+03   -0.29134E-02   -0.63023E-04 10632   0.285E-01    0.184E-01
DAV: 113    -0.664725957024E+03   -0.12164E-04   -0.20639E-04  6792   0.528E-02    0.191E-01
DAV: 114    -0.664725584315E+03    0.37271E-03   -0.59893E-06  4184   0.451E-02    0.195E-01
DAV: 115    -0.664727470655E+03   -0.18863E-02   -0.16708E-04  9656   0.197E-01    0.207E-01
DAV: 116    -0.664730628209E+03   -0.31576E-02   -0.73125E-04 11960   0.320E-01    0.241E-01
DAV: 117    -0.664734036494E+03   -0.34083E-02   -0.11776E-03 12020   0.356E-01    0.216E-01
DAV: 118    -0.664736253903E+03   -0.22174E-02   -0.95035E-04 11312   0.240E-01    0.230E-01
DAV: 119    -0.664739073996E+03   -0.28201E-02   -0.59645E-04 11896   0.282E-01    0.238E-01
DAV: 120    -0.664738739052E+03    0.33494E-03   -0.62702E-04 11424   0.265E-01    0.316E-01
DAV: 121    -0.664741382781E+03   -0.26437E-02   -0.61616E-04 11752   0.289E-01    0.367E-01
DAV: 122    -0.664741936479E+03   -0.55370E-03   -0.34434E-04 11328   0.165E-01    0.428E-01
DAV: 123    -0.664746613917E+03   -0.46774E-02   -0.14998E-03 11548   0.465E-01    0.446E-01
DAV: 124    -0.664746204680E+03    0.40924E-03   -0.47926E-04 10936   0.182E-01    0.468E-01
DAV: 125    -0.664748073277E+03   -0.18686E-02   -0.45701E-04 10590   0.205E-01    0.481E-01
DAV: 126    -0.664749920692E+03   -0.18474E-02   -0.39691E-04 11264   0.206E-01    0.518E-01
DAV: 127    -0.664753238769E+03   -0.33181E-02   -0.95087E-04 11540   0.341E-01    0.547E-01
DAV: 128    -0.664754679695E+03   -0.14409E-02   -0.88287E-04 11816   0.203E-01    0.594E-01
DAV: 129    -0.664754832852E+03   -0.15316E-03   -0.37994E-04  7536   0.796E-02    0.605E-01
DAV: 130    -0.664754518194E+03    0.31466E-03   -0.64686E-05  6096   0.576E-02    0.604E-01
DAV: 131    -0.664754904140E+03   -0.38595E-03   -0.97414E-06  4432   0.478E-02    0.604E-01
DAV: 132    -0.664755984991E+03   -0.10809E-02   -0.15732E-04  9224   0.169E-01    0.628E-01
DAV: 133    -0.664756405315E+03   -0.42032E-03   -0.14371E-04 10720   0.708E-02    0.643E-01
DAV: 134    -0.664756094054E+03    0.31126E-03   -0.22501E-05  5648   0.419E-02    0.649E-01
DAV: 135    -0.664755512073E+03    0.58198E-03   -0.18508E-05  5120   0.539E-02    0.647E-01
DAV: 136    -0.664754967815E+03    0.54426E-03   -0.17534E-04 10586   0.158E-01    0.679E-01
DAV: 137    -0.664756048328E+03   -0.10805E-02   -0.17231E-04 10712   0.143E-01    0.693E-01
DAV: 138    -0.664756128454E+03   -0.80126E-04   -0.66616E-05  6552   0.319E-02    0.696E-01
DAV: 139    -0.664756109318E+03    0.19135E-04   -0.63224E-06  4168   0.153E-02    0.696E-01
DAV: 140    -0.664756089044E+03    0.20274E-04   -0.12559E-06  3752   0.748E-03    0.697E-01
DAV: 141    -0.664756126241E+03   -0.37196E-04   -0.61157E-07  3712   0.106E-02    0.697E-01
DAV: 142    -0.664757815020E+03   -0.16888E-02   -0.20539E-04 10320   0.193E-01    0.678E-01
DAV: 143    -0.664757310513E+03    0.50451E-03   -0.42423E-05  7176   0.645E-02    0.685E-01
DAV: 144    -0.664756936830E+03    0.37368E-03   -0.14567E-05  4800   0.468E-02    0.687E-01
DAV: 145    -0.664758781110E+03   -0.18443E-02   -0.19597E-04  9074   0.188E-01    0.691E-01
DAV: 146    -0.664759094835E+03   -0.31372E-03   -0.15027E-04 10768   0.116E-01    0.704E-01
DAV: 147    -0.664758867893E+03    0.22694E-03   -0.44439E-05  7192   0.669E-02    0.703E-01
DAV: 148    -0.664759020652E+03   -0.15276E-03   -0.13650E-05  5076   0.861E-02    0.705E-01
DAV: 149    -0.664759705103E+03   -0.68445E-03   -0.81202E-05  8040   0.885E-02    0.708E-01
DAV: 150    -0.664759757397E+03   -0.52294E-04   -0.66023E-05  6584   0.341E-02    0.710E-01
DAV: 151    -0.664759724346E+03    0.33051E-04   -0.87553E-06  4368   0.314E-02    0.706E-01
DAV: 152    -0.664761131794E+03   -0.14074E-02   -0.99762E-05  8404   0.131E-01    0.707E-01
DAV: 153    -0.664760864528E+03    0.26727E-03   -0.21332E-05  5772   0.627E-02    0.715E-01
DAV: 154    -0.664760841428E+03    0.23100E-04   -0.20711E-05  4916   0.199E-02    0.714E-01
DAV: 155    -0.664761052173E+03   -0.21074E-03   -0.28942E-06  3780   0.273E-02    0.709E-01
DAV: 156    -0.664761466125E+03   -0.41395E-03   -0.96684E-06  4382   0.563E-02    0.701E-01
DAV: 157    -0.664737835838E+03    0.23630E-01   -0.49552E-02 11386   0.294E+00    0.226E-01
DAV: 158    -0.664738931759E+03   -0.10959E-02   -0.13932E-02  7620   0.426E-01    0.165E-01
DAV: 159    -0.664739020076E+03   -0.88317E-04   -0.82003E-04 11088   0.116E-01    0.167E-01
DAV: 160    -0.664739133089E+03   -0.11301E-03   -0.44525E-05  6700   0.685E-02    0.166E-01
DAV: 161    -0.664739335160E+03   -0.20207E-03   -0.44568E-05  7272   0.570E-02    0.168E-01
DAV: 162    -0.664740556488E+03   -0.12213E-02   -0.58421E-04 11474   0.283E-01    0.164E-01
DAV: 163    -0.664740754658E+03   -0.19817E-03   -0.25366E-04  7952   0.612E-02    0.166E-01
DAV: 164    -0.664741186024E+03   -0.43137E-03   -0.11111E-04  8292   0.163E-01    0.174E-01
DAV: 165    -0.664741265555E+03   -0.79531E-04   -0.89864E-05  8328   0.490E-02    0.173E-01
DAV: 166    -0.664741785103E+03   -0.51955E-03   -0.31504E-05  6096   0.916E-02    0.170E-01
DAV: 167    -0.664744056206E+03   -0.22711E-02   -0.95614E-04 11484   0.374E-01    0.171E-01
DAV: 168    -0.664742635723E+03    0.14205E-02   -0.44799E-04 11402   0.301E-01    0.178E-01
DAV: 169    -0.664743122230E+03   -0.48651E-03   -0.48587E-05  6872   0.719E-02    0.183E-01
DAV: 170    -0.664744240158E+03   -0.11179E-02   -0.11686E-04  8116   0.124E-01    0.183E-01
DAV: 171    -0.664745882593E+03   -0.16424E-02   -0.35675E-04 11364   0.184E-01    0.191E-01
DAV: 172    -0.664746690219E+03   -0.80763E-03   -0.30095E-04 11112   0.171E-01    0.193E-01
DAV: 173    -0.664746679287E+03    0.10932E-04   -0.18006E-04  6736   0.556E-02    0.195E-01
DAV: 174    -0.664746426313E+03    0.25297E-03   -0.51711E-06  3912   0.404E-02    0.198E-01
DAV: 175    -0.664746432606E+03   -0.62928E-05   -0.18197E-05  4936   0.190E-02
   1 F= -.66474643E+03 E0= -.66474643E+03  d E =-.399275E-42  mag=    -3.0001
```

Its density was then held while many empty bands were found on other meshes. ε₂ is the sum of the squared dipoles of all the vertical transitions at each energy, broadened by Gaussians of 0.1 eV, since tetrahedra need too much memory in so large a cell. This treats electrons and holes as independent, so it has no excitons, no local fields and no transitions that need a phonon. These are the optical run's main settings.

```
ENCUT = 600
NBANDS = 336
ISMEAR = 0
SIGMA = 0.1
ISPIN = 2
LDAU = True
LDAUL = -1 -1 3
LDAUU = 0.0 0.0 5.3
METAGGA = R2SCAN
LUSE_VDW = True
BPARAM = 11.95
CPARAM = 0.0093
ICHARG = 11
LOPTICS = True
OMEGAMAX = 120
NEDOS = 12001
CSHIFT = 1e-06
```

#### Convergence

On the 2×2×2 mesh VASP's real part begins with the static tensor:

```
  frequency dependent      REAL DIELECTRIC FUNCTION (independent particle, no local field effects) density-density
     E(ev)        X           Y           Z
    0.000000    2.601711    2.628146    2.650655
```

On the 3×3×3 mesh VASP's real part begins with the static tensor:

```
  frequency dependent      REAL DIELECTRIC FUNCTION (independent particle, no local field effects) density-density
     E(ev)        X           Y           Z
    0.000000    2.600657    2.627576    2.650712
```

| Mesh | Distinct points | Bands | Complete to (eV) | Least direct gap (eV) | ε₁(0) along x | Along y | Along z | Mean |
| --- | --- | --- | --- | --- | --- | --- | --- | --- |
| 2×2×2 | 8 | 336 | 24.61 | 3.264 | 2.602 | 2.628 | 2.651 | 2.627 |
| 3×3×3 | 14 | 336 | 24.68 | 3.289 | 2.601 | 2.627 | 2.651 | 2.626 |

A run is complete up to its top band's lowest level, measured from the valence top. VASP rounds the number of bands up to suit its processors, so two meshes can have unlike numbers. The finer mesh is the one used from here on. As a check, the static limit was also summed directly from the dipoles at the mesh's points, as ε = 1 + (8π e²/V) Σ w r²/ΔE, where r² is the squared dipole as a mean over x, y and z, with e² = 14.400 eV Å, V = 578.99 Å³ and w each point's weight with its spins. That gives 2.626, against 2.626 from VASP. Up to 22 eV, where both runs are complete, this sum is 2.425 on the coarser mesh and 2.425 on the finer. The table shows how this sum and the oscillator strengths build up with the transitions' energy.

| Up to (eV) | ε₁(0) so far | Electrons' worth of strength |
| --- | --- | --- |
| 4 | 1.017 | 0.10 |
| 5 | 1.041 | 0.31 |
| 6 | 1.118 | 1.32 |
| 7 | 1.324 | 4.97 |
| 8 | 1.486 | 8.78 |
| 9 | 1.620 | 12.86 |
| 10 | 1.736 | 17.28 |
| 11 | 1.869 | 23.46 |
| 12 | 1.997 | 30.53 |
| 14 | 2.170 | 42.67 |
| 16 | 2.263 | 51.32 |
| 18 | 2.325 | 58.83 |
| 20 | 2.379 | 66.94 |
| 22 | 2.425 | 75.48 |
| 24 | 2.467 | 84.83 |
| 26 | 2.527 | 100.51 |
| 28 | 2.577 | 115.90 |
| 30 | 2.603 | 124.99 |
| all | 2.626 | 136.63 |

A complete set of bands would give about the cell's 327 electrons, so 190 are missing, all in transitions above 24.68 eV. One electron's strength at the energy ΔE adds (4π e² ħ²/mV)/ΔE² = 2.38 eV²/ΔE² to the static permittivity. So the permittivity here is too low, by at most 190 × 2.38/24.68² = 0.74, and by less as far as those transitions lie higher.

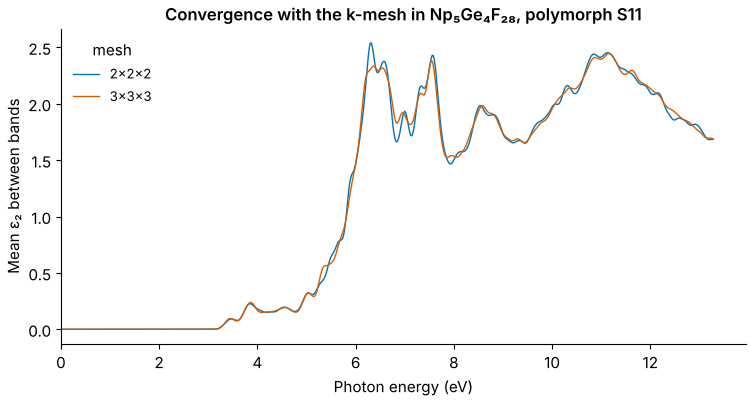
The mean ε₂ of transitions between bands on each k-mesh, as calculated, with no shift and no further smoothing.

#### The gap

The band edges were sought on the finer mesh and in a further run at the held density, at Γ and at the points where the band edges lay without a U. These are VASP's levels in eV round the gap, where the edges and the least direct gap lie.

```
 spin component 1
 k-point     1 :       0.0000    0.3333    0.0000
  band No.  band energies     occupation
    161       1.1461      1.00000
    162       1.3233      1.00000
    163       4.6689      0.00000
    164       4.6939      0.00000
 spin component 2
 k-point     4 :       0.0000    0.0000    0.0000
  band No.  band energies     occupation
    164       1.0722      1.00000
    165       1.1915      1.00000
    166       4.5832      0.00000
    167       4.6172      0.00000
 spin component 2
 k-point     1 :       0.0000    0.3333    0.0000
  band No.  band energies     occupation
    164       1.1417      1.00000
    165       1.2949      1.00000
    166       4.5841      0.00000
    167       4.6212      0.00000
```

So r²SCAN+rVV10+U has the valence top at (0, 0.333, 0), spin 1 and the conduction bottom at Γ, spin 2, and its gap is 4.5832 − 1.3233 = 3.260 eV. The least direct gap is 3.289 eV, at (0, 0.333, 0), spin 2.

The gap wasn't corrected in a hybrid functional, because the electrons didn't settle. All that follows has r²SCAN+rVV10+U's gap, which is probably too narrow.

Heavy atoms' orbitals make up part of the band edges, so r²SCAN+U was also run with spinors and spin–orbit coupling, self-consistently on a 2×2×2 mesh with the points where the band edges lay without a U added, and with the spins along z. These are the edges without the coupling, and then with it, where each level holds one electron.

```
 spin component 1
 k-point     3 :       0.0000    0.5000    0.0000
  band No.  band energies     occupation
    161       1.1710      1.00000
    162       1.3609      1.00000
    163       4.6746      0.00000
    164       4.6910      0.00000
 spin component 2
 k-point     1 :       0.0000    0.0000    0.0000
  band No.  band energies     occupation
    164       1.0866      1.00000
    165       1.2062      1.00000
    166       4.5822      0.00000
    167       4.6193      0.00000
```

```
 k-point     3 :       0.0000    0.5000    0.0000
  band No.  band energies     occupation
    324       1.1655      1.00000
    325       1.1755      1.00000
    326       1.3211      1.00000
    327       1.3492      1.00000
    328       4.5064      0.00000
    329       4.5844      0.00000
    330       4.6123      0.00000
    331       4.6559      0.00000
 k-point     1 :       0.0000    0.0000    0.0000
  band No.  band energies     occupation
    324       1.0865      1.00000
    325       1.0931      1.00000
    326       1.2026      1.00000
    327       1.2165      1.00000
    328       4.5064      0.00000
    329       4.5784      0.00000
    330       4.6044      0.00000
    331       4.6559      0.00000
```

The gap goes from 4.5822 − 1.3609 = 3.221 eV to 4.5064 − 1.3492 = 3.157 eV, a change of -0.064 eV. The spectrum below leaves the coupling out.

#### Which transitions are allowed

A transition's oscillator strength along an axis is f = ΔE |r|² / (ħ²/2m), with r the dipole between its two states, read from VASP's file WAVEDER. It is added up over degenerate levels, for one spin. ħ²/2m is 3.810 eV Å². Here and below, physical constants are CODATA's. V1 is the highest filled band and C1 the lowest empty one. Here a transition counts as allowed if f reaches 0.05 along some axis, as forbidden if it stays under 0.001, and as weak in between. These are the lowest at the points of the further run, among those from at most the 11 highest filled bands to at most the 7 lowest empty ones, with r²SCAN+rVV10+U's own energies.

At (0, 0.333, 0):

| ΔE (eV) | Spin | From | To | r² along x, y, z (Å²) | f along x | f along y | f along z | Kind |
| --- | --- | --- | --- | --- | --- | --- | --- | --- |
| 3.289 | 2 | V1 (Ge s 42%, F p 41% and Ge p 11%) | C1 (Np f 94%) | 0.0003, 0.0045, 0.0005 | 0.0003 | 0.0039 | 0.0004 | weak |
| 3.326 | 2 | V1 (Ge s 42%, F p 41% and Ge p 11%) | C2 (Np f 94%) | 0.0033, 0.0030, 0.0192 | 0.0029 | 0.0026 | 0.0168 | weak |
| 3.346 | 1 | V1 (F p 42%, Ge s 41% and Ge p 11%) | C1 (Np f 94%) | 0.0014, 0.0110, 0.0010 | 0.0013 | 0.0097 | 0.0009 | weak |
| 3.371 | 1 | V1 (F p 42%, Ge s 41% and Ge p 11%) | C2 (Np f 94%) | 0.0035, 0.0011, 0.0017 | 0.0031 | 0.0010 | 0.0015 | weak |
| 3.442 | 2 | V2 (F p 44% and Ge s 40%) | C1 (Np f 94%) | 0.0022, 0.0016, 0.0008 | 0.0020 | 0.0014 | 0.0007 | weak |
| 3.479 | 2 | V2 (F p 44% and Ge s 40%) | C2 (Np f 94%) | 0.0174, 0.0011, 0.0012 | 0.0159 | 0.0010 | 0.0011 | weak |
| 3.523 | 1 | V2 (F p 45% and Ge s 40%) | C1 (Np f 94%) | 0.0008, 0.0023, 0.0008 | 0.0007 | 0.0021 | 0.0007 | weak |
| 3.548 | 1 | V2 (F p 45% and Ge s 40%) | C2 (Np f 94%) | 0.0052, 0.0003, 0.0038 | 0.0048 | 0.0003 | 0.0036 | weak |
| 3.589 | 2 | V1 (Ge s 42%, F p 41% and Ge p 11%) | C3 (Np f 95%) | 0.0016, 0.0087, 0.0081 | 0.0015 | 0.0082 | 0.0076 | weak |
| 3.605 | 1 | V1 (F p 42%, Ge s 41% and Ge p 11%) | C3 (Np f 96%) | 0.0048, 0.0007, 0.0045 | 0.0045 | 0.0007 | 0.0043 | weak |
| 3.642 | 1 | V1 (F p 42%, Ge s 41% and Ge p 11%) | C4 (Np f 92%) | 0.0033, 0.0028, 0.0010 | 0.0032 | 0.0027 | 0.0009 | weak |
| 3.727 | 2 | V1 (Ge s 42%, F p 41% and Ge p 11%) | C4 (Np f 94%) | 0.0002, 0.0001, 0.0046 | 0.0002 | 0.0001 | 0.0046 | weak |

At (0, 0.5, 0.5):

| ΔE (eV) | Spin | From | To | r² along x, y, z (Å²) | f along x | f along y | f along z | Kind |
| --- | --- | --- | --- | --- | --- | --- | --- | --- |
| 3.342 | 2 | V1 (Ge s 43%, F p 40% and Ge p 11%) | C1 (Np f 94%) | 0.0000, 0.0052, 0.0002 | 0.0000 | 0.0046 | 0.0002 | weak |
| 3.376 | 2 | V1 (Ge s 43%, F p 40% and Ge p 11%) | C2 (Np f 94%) | 0.0030, 0.0003, 0.0017 | 0.0027 | 0.0002 | 0.0015 | weak |
| 3.394 | 1 | V1 (Ge s 42%, F p 41% and Ge p 11%) | C1 (Np f 94%) | 0.0002, 0.0145, 0.0000 | 0.0002 | 0.0129 | 0.0000 | weak |
| 3.415 | 1 | V1 (Ge s 42%, F p 41% and Ge p 11%) | C2 (Np f 94%) | 0.0050, 0.0004, 0.0002 | 0.0045 | 0.0003 | 0.0002 | weak |
| 3.425 | 2 | V2 (F p 45% and Ge s 39%) | C1 (Np f 94%) | 0.0026, 0.0002, 0.0008 | 0.0023 | 0.0002 | 0.0007 | weak |
| 3.459 | 2 | V2 (F p 45% and Ge s 39%) | C2 (Np f 94%) | 0.0132, 0.0001, 0.0030 | 0.0120 | 0.0001 | 0.0027 | weak |
| 3.505 | 1 | V2 (F p 45% and Ge s 39%) | C1 (Np f 94%) | 0.0002, 0.0038, 0.0038 | 0.0002 | 0.0035 | 0.0035 | weak |
| 3.525 | 1 | V2 (F p 45% and Ge s 39%) | C2 (Np f 94%) | 0.0000, 0.0000, 0.0084 | 0.0000 | 0.0000 | 0.0078 | weak |
| 3.643 | 2 | V1 (Ge s 43%, F p 40% and Ge p 11%) | C3 (Np f 95%) | 0.0003, 0.0097, 0.0049 | 0.0003 | 0.0093 | 0.0046 | weak |
| 3.650 | 1 | V1 (Ge s 42%, F p 41% and Ge p 11%) | C3 (Np f 96%) | 0.0047, 0.0008, 0.0040 | 0.0045 | 0.0008 | 0.0039 | weak |
| 3.683 | 1 | V1 (Ge s 42%, F p 41% and Ge p 11%) | C4 (Np f 92%) | 0.0023, 0.0047, 0.0002 | 0.0022 | 0.0045 | 0.0002 | weak |
| 3.726 | 2 | V2 (F p 45% and Ge s 39%) | C3 (Np f 95%) | 0.0134, 0.0006, 0.0003 | 0.0131 | 0.0006 | 0.0003 | weak |

At (0.5, 0, 0.5):

| ΔE (eV) | Spin | From | To | r² along x, y, z (Å²) | f along x | f along y | f along z | Kind |
| --- | --- | --- | --- | --- | --- | --- | --- | --- |
| 3.391 | 2 | V1 (F p 45% and Ge s 39%) | C1 (Np f 94%) | 0.0022, 0.0003, 0.0002 | 0.0020 | 0.0003 | 0.0002 | weak |
| 3.422 | 2 | V1 (F p 45% and Ge s 39%) | C2 (Np f 94%) | 0.0179, 0.0000, 0.0023 | 0.0161 | 0.0000 | 0.0021 | weak |
| 3.461 | 2 | V2 (F p 44%, Ge s 39% and Ge p 10%) | C1 (Np f 94%) | 0.0008, 0.0001, 0.0001 | 0.0007 | 0.0001 | 0.0001 | forbidden |
| 3.465 | 1 | V1 (F p 45% and Ge s 39%) | C1 (Np f 94%) | 0.0000, 0.0039, 0.0003 | 0.0000 | 0.0036 | 0.0003 | weak |
| 3.489 | 1 | V1 (F p 45% and Ge s 39%) | C2 (Np f 94%) | 0.0002, 0.0007, 0.0052 | 0.0002 | 0.0006 | 0.0047 | weak |
| 3.492 | 2 | V2 (F p 44%, Ge s 39% and Ge p 10%) | C2 (Np f 94%) | 0.0022, 0.0031, 0.0037 | 0.0020 | 0.0028 | 0.0034 | weak |
| 3.551 | 1 | V2 (F p 43%, Ge s 39% and Ge p 10%) | C1 (Np f 94%) | 0.0041, 0.0016, 0.0003 | 0.0038 | 0.0014 | 0.0003 | weak |
| 3.575 | 1 | V2 (F p 43%, Ge s 39% and Ge p 10%) | C2 (Np f 94%) | 0.0052, 0.0017, 0.0002 | 0.0048 | 0.0016 | 0.0002 | weak |
| 3.694 | 2 | V1 (F p 45% and Ge s 39%) | C3 (Np f 95%) | 0.0000, 0.0006, 0.0001 | 0.0000 | 0.0006 | 0.0001 | forbidden |
| 3.723 | 1 | V1 (F p 45% and Ge s 39%) | C3 (Np f 95%) | 0.0006, 0.0009, 0.0004 | 0.0006 | 0.0009 | 0.0003 | forbidden |
| 3.732 | 2 | V3 (Ge s 45%, F p 38% and Ge p 10%) | C1 (Np f 94%) | 0.0000, 0.0042, 0.0066 | 0.0000 | 0.0041 | 0.0065 | weak |
| 3.763 | 1 | V1 (F p 45% and Ge s 39%) | C4 (Np f 92%) | 0.0040, 0.0167, 0.0044 | 0.0039 | 0.0165 | 0.0044 | weak |

At Γ:

| ΔE (eV) | Spin | From | To | r² along x, y, z (Å²) | f along x | f along y | f along z | Kind |
| --- | --- | --- | --- | --- | --- | --- | --- | --- |
| 3.392 | 2 | V1 (F p 44% and Ge s 39%) | C1 (Np f 94%) | 0.0008, 0.0003, 0.0008 | 0.0007 | 0.0003 | 0.0007 | forbidden |
| 3.426 | 2 | V1 (F p 44% and Ge s 39%) | C2 (Np f 94%) | 0.0142, 0.0030, 0.0101 | 0.0128 | 0.0027 | 0.0090 | weak |
| 3.450 | 1 | V1 (F p 45% and Ge s 39%) | C1 (Np f 94%) | 0.0048, 0.0001, 0.0030 | 0.0044 | 0.0001 | 0.0027 | weak |
| 3.481 | 1 | V1 (F p 45% and Ge s 39%) | C2 (Np f 94%) | 0.0000, 0.0006, 0.0051 | 0.0000 | 0.0005 | 0.0047 | weak |
| 3.511 | 2 | V2 (F p 43%, Ge s 39% and Ge p 11%) | C1 (Np f 94%) | 0.0002, 0.0002, 0.0003 | 0.0001 | 0.0002 | 0.0003 | forbidden |
| 3.545 | 2 | V2 (F p 43%, Ge s 39% and Ge p 11%) | C2 (Np f 94%) | 0.0113, 0.0086, 0.0070 | 0.0105 | 0.0080 | 0.0065 | weak |
| 3.587 | 1 | V2 (F p 44%, Ge s 39% and Ge p 11%) | C1 (Np f 94%) | 0.0023, 0.0007, 0.0022 | 0.0022 | 0.0007 | 0.0021 | weak |
| 3.617 | 1 | V2 (F p 44%, Ge s 39% and Ge p 11%) | C2 (Np f 94%) | 0.0039, 0.0006, 0.0000 | 0.0037 | 0.0006 | 0.0000 | weak |
| 3.630 | 2 | V3 (Ge s 43%, F p 40% and Ge p 10%) | C1 (Np f 94%) | 0.0000, 0.0063, 0.0126 | 0.0000 | 0.0060 | 0.0120 | weak |
| 3.664 | 2 | V3 (Ge s 43%, F p 40% and Ge p 10%) | C2 (Np f 94%) | 0.0001, 0.0000, 0.0028 | 0.0001 | 0.0000 | 0.0027 | weak |
| 3.694 | 2 | V1 (F p 44% and Ge s 39%) | C3 (Np f 95%) | 0.0035, 0.0010, 0.0051 | 0.0034 | 0.0010 | 0.0049 | weak |
| 3.695 | 1 | V3 (Ge s 43%, F p 40% and Ge p 11%) | C1 (Np f 94%) | 0.0036, 0.0062, 0.0065 | 0.0035 | 0.0060 | 0.0063 | weak |

The lowest transition, at (0, 0.333, 0), goes from Ge s 42%, F p 41% and Ge p 11% to Np f 94%. It is weak, with f = 0.004 along y. None of the transitions listed is allowed.

#### The spectrum

These are rows of VASP's imaginary part, every 0.1 eV and then every 0.5, on the 3×3×3 mesh, from just under the gap, before any shift.

```
  frequency dependent IMAGINARY DIELECTRIC FUNCTION (independent particle, no local field effects) density-density
     E(ev)      X         Y         Z
    3.000000    0.000000    0.000001    0.000000
    3.100000    0.000070    0.000178    0.000103
    3.200000    0.003057    0.005604    0.004266
    3.300000    0.034435    0.039212    0.032358
    3.400000    0.112834    0.076428    0.072374
    3.500000    0.110480    0.066356    0.087812
    3.600000    0.068233    0.066401    0.089930
    3.700000    0.098667    0.145243    0.141314
    3.800000    0.125576    0.281796    0.235377
    3.900000    0.134544    0.300525    0.256223
    4.000000    0.139062    0.187022    0.185484
    4.100000    0.180481    0.120887    0.145819
    4.200000    0.198674    0.100498    0.163470
    4.300000    0.159907    0.092240    0.213330
    4.400000    0.193421    0.110556    0.203203
    4.500000    0.243035    0.135012    0.185593
    4.600000    0.210374    0.178260    0.184841
    4.700000    0.173841    0.173167    0.150521
    4.800000    0.151446    0.164811    0.140608
    4.900000    0.180900    0.260552    0.208375
    5.000000    0.222602    0.366633    0.351277
    5.100000    0.254591    0.299146    0.361601
    5.200000    0.371018    0.205292    0.389540
    5.300000    0.597715    0.308784    0.607747
    5.400000    0.593290    0.438455    0.643755
    5.500000    0.523725    0.574497    0.661546
    5.600000    0.601604    0.783928    0.628105
    5.700000    0.764168    1.004446    0.677393
    5.800000    0.945052    1.201455    0.728922
    5.900000    1.325863    1.363387    1.008187
    6.000000    1.706637    1.372369    1.312789
    6.100000    1.991806    1.497011    1.876203
    6.200000    2.251001    1.800684    2.571734
    6.300000    2.029739    2.159581    2.782557
    6.400000    2.095597    2.009442    2.918339
    6.500000    2.224507    1.908047    2.751862
    6.600000    2.271044    1.864876    2.704811
    6.700000    2.307418    1.955731    2.147764
    6.800000    1.920369    1.713537    1.972561
    6.900000    1.736667    1.559482    2.313596
    7.000000    1.651642    1.510408    2.545743
    7.100000    1.464124    1.556923    2.441779
    7.200000    1.511735    1.668998    2.490294
    7.300000    1.768143    1.976977    2.485689
    7.400000    1.770315    2.479018    1.994252
    7.500000    1.841050    3.405444    1.693607
    7.600000    1.851119    3.474102    1.545010
    7.700000    1.685837    2.483342    1.413354
    7.800000    1.477208    1.904667    1.323489
    7.900000    1.454066    1.761581    1.345550
    8.000000    1.440667    1.764379    1.399058
    8.100000    1.492120    1.664009    1.456239
    8.200000    1.511061    1.682363    1.586942
    8.300000    1.567316    1.802577    1.709908
    8.400000    1.678889    1.924467    1.837493
    8.500000    1.849939    1.992449    1.954229
    8.600000    1.886925    2.055403    1.998887
    8.700000    1.795611    1.996288    1.995191
    8.800000    1.803555    1.938526    1.976630
    8.900000    1.775265    1.835491    1.872931
    9.000000    1.709426    1.755581    1.744817
    9.100000    1.670544    1.731784    1.673020
    9.200000    1.708266    1.714780    1.595752
    9.300000    1.755910    1.760209    1.567119
    9.400000    1.754586    1.711790    1.512580
    9.500000    1.839947    1.632830    1.541286
    9.600000    1.916966    1.655894    1.648397
    9.700000    1.947300    1.699981    1.735744
    9.800000    2.010700    1.736226    1.755473
    9.900000    2.081086    1.796118    1.737493
   10.000000    2.189262    1.857236    1.813001
   10.100000    2.234653    1.913320    1.935102
   10.200000    2.197755    1.966201    2.060007
   10.300000    2.144083    2.049019    2.171464
   10.400000    2.076924    2.107982    2.220244
   10.500000    2.037633    2.133388    2.249202
   10.600000    2.068855    2.168141    2.366569
   10.700000    2.100171    2.282431    2.492900
   10.800000    2.179526    2.401115    2.572237
   10.900000    2.258652    2.369216    2.576596
   11.000000    2.325574    2.311544    2.542486
   11.100000    2.377559    2.348835    2.578773
   11.200000    2.382011    2.362916    2.582413
   11.300000    2.315709    2.300900    2.496158
   11.400000    2.201796    2.275729    2.384317
   11.500000    2.089574    2.350220    2.341172
   11.600000    2.096635    2.438216    2.346439
   11.700000    2.092711    2.428515    2.250604
   11.800000    2.019236    2.385410    2.167333
   11.900000    2.002895    2.373398    2.135301
   12.000000    1.991943    2.301634    2.118029
   12.100000    2.009953    2.186006    2.086628
   12.200000    2.015613    2.129191    2.048585
   12.300000    1.952946    2.042611    1.968172
   12.400000    1.986074    1.994673    1.885466
   12.500000    2.002551    1.941671    1.838278
   12.600000    1.995098    1.883149    1.772710
   12.700000    1.990243    1.821762    1.753674
   12.800000    1.943936    1.810075    1.736851
   12.900000    1.904165    1.765276    1.701670
   13.000000    1.876531    1.684873    1.692863
   13.100000    1.832037    1.643814    1.652305
   13.200000    1.832103    1.633167    1.621373
   13.500000    1.680968    1.616752    1.476337
   14.000000    1.424502    1.415792    1.304851
   14.500000    1.283732    1.197067    1.191828
   15.000000    1.079722    1.068808    1.043095
   15.500000    0.918939    0.885580    0.956731
   16.000000    0.886214    0.823498    0.909961
   16.500000    0.845931    0.783306    0.865774
   17.000000    0.805216    0.758900    0.873440
   17.500000    0.815779    0.753840    0.865900
   18.000000    0.828168    0.769620    0.817501
   18.500000    0.823508    0.782818    0.807146
   19.000000    0.810239    0.788919    0.800935
   19.500000    0.792417    0.801930    0.812923
   20.000000    0.788381    0.781091    0.785762
   20.500000    0.757666    0.809532    0.751424
   21.000000    0.759818    0.780220    0.750839
   21.500000    0.720388    0.755559    0.734187
   22.000000    0.748299    0.813605    0.754894
   22.500000    0.744667    0.817758    0.834893
   23.000000    0.713626    0.779330    0.767936
   23.500000    0.722052    0.727114    0.726561
   24.000000    0.842421    0.759822    0.797260
   24.500000    1.702498    1.039931    1.041321
```

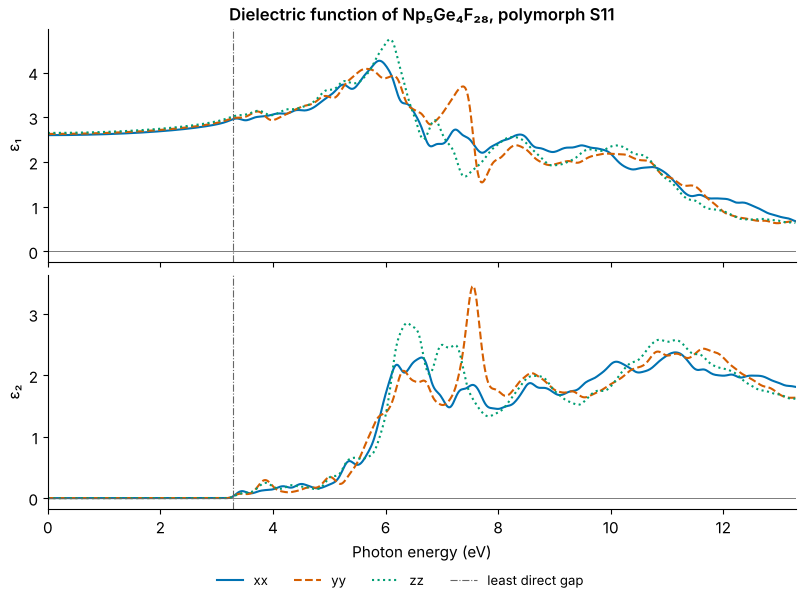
The real (top) and imaginary (bottom) diagonal parts of the dielectric tensor from independent transitions in r²SCAN+rVV10+U, with no correction to its gap, smoothed by 0.05 eV.

The table gives the tensor that results, in the axes above, each value as a mean over 0.02 eV. The complex index is n + ik = √ε, the absorption coefficient is α = 4πk/λ, and the reflectance face on is |(√ε − 1)/(√ε + 1)|². In the table n, k and α are those of the mean of the tensor's diagonal, and R is the mean over its three principal polarisations.

| Energy (eV) | ε₁ xx | ε₁ yy | ε₁ zz | ε₁ xy | ε₁ xz | ε₁ yz | ε₂ xx | ε₂ yy | ε₂ zz | ε₂ xy | ε₂ xz | ε₂ yz | n | k | α (1/µm) | R (%) |
| --- | --- | --- | --- | --- | --- | --- | --- | --- | --- | --- | --- | --- | --- | --- | --- | --- |
| 0.0 | 2.60 | 2.63 | 2.65 | 0.04 | -0.02 | -0.05 | 0.00 | 0.00 | 0.00 | 0.00 | 0.00 | 0.00 | 1.621 | 0.000 | 0.00 | 5.6 |
| 0.5 | 2.61 | 2.63 | 2.66 | 0.04 | -0.02 | -0.05 | 0.00 | 0.00 | 0.00 | 0.00 | 0.00 | 0.00 | 1.622 | 0.000 | 0.00 | 5.6 |
| 1.0 | 2.62 | 2.65 | 2.67 | 0.04 | -0.02 | -0.05 | 0.00 | 0.00 | 0.00 | 0.00 | 0.00 | 0.00 | 1.627 | 0.000 | 0.00 | 5.7 |
| 1.5 | 2.65 | 2.68 | 2.70 | 0.04 | -0.02 | -0.05 | 0.00 | 0.00 | 0.00 | 0.00 | 0.00 | 0.00 | 1.635 | 0.000 | 0.00 | 5.8 |
| 2.0 | 2.69 | 2.72 | 2.74 | 0.04 | -0.02 | -0.05 | 0.00 | 0.00 | 0.00 | 0.00 | 0.00 | 0.00 | 1.648 | 0.000 | 0.00 | 6.0 |
| 2.3 | 2.72 | 2.75 | 2.78 | 0.04 | -0.02 | -0.06 | 0.00 | 0.00 | 0.00 | 0.00 | 0.00 | 0.00 | 1.658 | 0.000 | 0.00 | 6.1 |
| 2.4 | 2.73 | 2.76 | 2.79 | 0.04 | -0.02 | -0.06 | 0.00 | 0.00 | 0.00 | 0.00 | 0.00 | 0.00 | 1.662 | 0.000 | 0.00 | 6.2 |
| 2.5 | 2.75 | 2.78 | 2.81 | 0.04 | -0.02 | -0.06 | 0.00 | 0.00 | 0.00 | 0.00 | 0.00 | 0.00 | 1.667 | 0.000 | 0.00 | 6.2 |
| 2.6 | 2.76 | 2.79 | 2.82 | 0.04 | -0.02 | -0.06 | 0.00 | 0.00 | 0.00 | 0.00 | 0.00 | 0.00 | 1.671 | 0.000 | 0.00 | 6.3 |
| 2.7 | 2.78 | 2.81 | 2.84 | 0.04 | -0.02 | -0.06 | 0.00 | 0.00 | 0.00 | 0.00 | 0.00 | 0.00 | 1.676 | 0.000 | 0.00 | 6.4 |
| 2.8 | 2.80 | 2.83 | 2.86 | 0.04 | -0.02 | -0.06 | 0.00 | 0.00 | 0.00 | 0.00 | 0.00 | 0.00 | 1.682 | 0.000 | 0.00 | 6.5 |
| 2.9 | 2.82 | 2.85 | 2.88 | 0.04 | -0.02 | -0.07 | 0.00 | 0.00 | 0.00 | 0.00 | 0.00 | 0.00 | 1.688 | 0.000 | 0.00 | 6.6 |
| 3.0 | 2.84 | 2.87 | 2.91 | 0.04 | -0.02 | -0.07 | 0.00 | 0.00 | 0.00 | 0.00 | 0.00 | 0.00 | 1.696 | 0.000 | 0.00 | 6.7 |
| 3.1 | 2.87 | 2.90 | 2.94 | 0.05 | -0.02 | -0.07 | 0.00 | 0.00 | 0.00 | 0.00 | 0.00 | 0.00 | 1.704 | 0.000 | 0.00 | 6.8 |
| 3.2 | 2.91 | 2.95 | 2.98 | 0.05 | -0.02 | -0.08 | 0.00 | 0.00 | 0.00 | 0.00 | 0.00 | 0.00 | 1.716 | 0.000 | 0.00 | 7.0 |
| 3.3 | 2.97 | 2.99 | 3.03 | 0.04 | -0.02 | -0.09 | 0.03 | 0.04 | 0.03 | 0.00 | 0.01 | 0.00 | 1.730 | 0.010 | 0.35 | 7.2 |
| 3.4 | 2.97 | 2.99 | 3.05 | 0.04 | -0.03 | -0.09 | 0.11 | 0.08 | 0.07 | 0.00 | 0.03 | -0.01 | 1.733 | 0.025 | 0.86 | 7.2 |
| 3.5 | 2.92 | 3.00 | 3.05 | 0.04 | -0.07 | -0.10 | 0.11 | 0.07 | 0.09 | -0.01 | 0.01 | -0.02 | 1.730 | 0.026 | 0.91 | 7.2 |
| 3.6 | 2.96 | 3.06 | 3.09 | 0.04 | -0.06 | -0.11 | 0.07 | 0.07 | 0.09 | -0.01 | -0.02 | -0.02 | 1.743 | 0.022 | 0.79 | 7.3 |
| 3.7 | 3.01 | 3.14 | 3.15 | 0.05 | -0.04 | -0.15 | 0.10 | 0.15 | 0.14 | -0.04 | -0.01 | -0.04 | 1.761 | 0.036 | 1.37 | 7.6 |
| 3.8 | 3.02 | 3.11 | 3.14 | 0.10 | -0.05 | -0.14 | 0.13 | 0.28 | 0.24 | -0.02 | -0.02 | -0.13 | 1.759 | 0.061 | 2.35 | 7.6 |
| 3.9 | 3.03 | 2.97 | 3.06 | 0.08 | -0.03 | -0.05 | 0.13 | 0.30 | 0.26 | 0.05 | -0.03 | -0.16 | 1.739 | 0.066 | 2.62 | 7.4 |
| 4.0 | 3.06 | 2.92 | 3.04 | 0.02 | -0.01 | 0.00 | 0.14 | 0.19 | 0.19 | 0.02 | 0.01 | -0.10 | 1.735 | 0.049 | 1.98 | 7.3 |
| 4.1 | 3.09 | 2.99 | 3.10 | 0.02 | -0.05 | 0.00 | 0.18 | 0.12 | 0.15 | -0.02 | 0.03 | -0.06 | 1.749 | 0.042 | 1.76 | 7.5 |
| 4.2 | 3.07 | 3.04 | 3.17 | 0.06 | -0.08 | -0.02 | 0.20 | 0.10 | 0.16 | -0.04 | 0.01 | -0.05 | 1.760 | 0.044 | 1.87 | 7.6 |
| 4.3 | 3.09 | 3.11 | 3.19 | 0.08 | -0.08 | -0.03 | 0.16 | 0.09 | 0.21 | -0.01 | -0.02 | -0.05 | 1.770 | 0.044 | 1.92 | 7.8 |
| 4.4 | 3.17 | 3.17 | 3.17 | 0.07 | -0.06 | -0.03 | 0.19 | 0.11 | 0.20 | 0.00 | -0.01 | -0.06 | 1.782 | 0.047 | 2.12 | 7.9 |
| 4.5 | 3.16 | 3.23 | 3.23 | 0.07 | -0.07 | -0.02 | 0.24 | 0.14 | 0.19 | 0.00 | -0.01 | -0.06 | 1.791 | 0.052 | 2.39 | 8.1 |
| 4.6 | 3.15 | 3.27 | 3.26 | 0.06 | -0.07 | -0.01 | 0.21 | 0.18 | 0.18 | -0.01 | -0.01 | -0.05 | 1.797 | 0.053 | 2.47 | 8.2 |
| 4.7 | 3.20 | 3.29 | 3.32 | 0.08 | -0.09 | -0.02 | 0.18 | 0.17 | 0.15 | -0.03 | -0.01 | -0.02 | 1.809 | 0.046 | 2.20 | 8.3 |
| 4.8 | 3.29 | 3.39 | 3.43 | 0.10 | -0.09 | -0.06 | 0.15 | 0.17 | 0.14 | -0.01 | -0.01 | -0.03 | 1.836 | 0.042 | 2.03 | 8.7 |
| 4.9 | 3.39 | 3.49 | 3.58 | 0.11 | -0.10 | -0.07 | 0.18 | 0.26 | 0.21 | 0.00 | 0.00 | -0.09 | 1.868 | 0.058 | 2.86 | 9.2 |
| 5.0 | 3.47 | 3.46 | 3.62 | 0.11 | -0.15 | -0.01 | 0.22 | 0.37 | 0.35 | 0.03 | 0.00 | -0.14 | 1.878 | 0.083 | 4.22 | 9.4 |
| 5.1 | 3.57 | 3.41 | 3.61 | 0.05 | -0.17 | 0.07 | 0.26 | 0.30 | 0.36 | 0.06 | -0.03 | -0.11 | 1.881 | 0.081 | 4.18 | 9.4 |
| 5.2 | 3.72 | 3.58 | 3.78 | -0.02 | -0.22 | 0.09 | 0.37 | 0.21 | 0.39 | 0.01 | -0.07 | -0.07 | 1.923 | 0.084 | 4.41 | 10.0 |
| 5.3 | 3.73 | 3.78 | 3.82 | 0.00 | -0.19 | 0.13 | 0.60 | 0.31 | 0.61 | -0.11 | -0.16 | -0.03 | 1.947 | 0.129 | 6.96 | 10.5 |
| 5.4 | 3.60 | 3.88 | 3.76 | 0.11 | -0.16 | 0.12 | 0.60 | 0.44 | 0.65 | -0.15 | -0.15 | 0.07 | 1.941 | 0.145 | 7.95 | 10.5 |
| 5.5 | 3.71 | 3.99 | 3.75 | 0.17 | -0.17 | 0.04 | 0.52 | 0.57 | 0.66 | -0.10 | -0.16 | 0.10 | 1.960 | 0.149 | 8.33 | 10.8 |
| 5.6 | 3.90 | 4.08 | 3.87 | 0.18 | -0.21 | 0.02 | 0.60 | 0.78 | 0.63 | -0.11 | -0.19 | 0.07 | 1.995 | 0.168 | 9.51 | 11.3 |
| 5.7 | 4.04 | 4.08 | 4.00 | 0.30 | -0.18 | 0.04 | 0.76 | 1.00 | 0.68 | -0.13 | -0.29 | 0.09 | 2.020 | 0.202 | 11.64 | 11.8 |
| 5.8 | 4.20 | 4.05 | 4.23 | 0.43 | -0.16 | 0.01 | 0.96 | 1.21 | 0.73 | -0.01 | -0.28 | 0.12 | 2.053 | 0.235 | 13.81 | 12.4 |
| 5.9 | 4.29 | 3.90 | 4.47 | 0.41 | -0.21 | -0.03 | 1.33 | 1.37 | 1.01 | 0.19 | -0.36 | 0.13 | 2.075 | 0.298 | 17.79 | 13.0 |
| 6.0 | 4.17 | 3.86 | 4.64 | 0.26 | -0.19 | -0.04 | 1.70 | 1.38 | 1.31 | 0.32 | -0.48 | 0.10 | 2.085 | 0.351 | 21.35 | 13.5 |
| 6.1 | 3.98 | 3.92 | 4.82 | 0.07 | -0.15 | 0.03 | 2.00 | 1.51 | 1.90 | 0.24 | -0.68 | 0.10 | 2.103 | 0.428 | 26.48 | 14.3 |
| 6.2 | 3.55 | 3.93 | 4.39 | 0.10 | 0.22 | 0.08 | 2.25 | 1.82 | 2.58 | 0.04 | -0.92 | 0.27 | 2.061 | 0.538 | 33.78 | 14.9 |
| 6.3 | 3.28 | 3.58 | 3.93 | 0.29 | 0.63 | -0.10 | 2.02 | 2.13 | 2.76 | 0.02 | -0.72 | 0.47 | 1.984 | 0.581 | 37.07 | 14.5 |
| 6.4 | 3.32 | 3.23 | 3.40 | 0.42 | 0.83 | -0.40 | 2.09 | 1.99 | 2.89 | 0.19 | -0.37 | 0.44 | 1.918 | 0.605 | 39.26 | 14.2 |
| 6.5 | 3.13 | 3.18 | 3.10 | 0.36 | 0.70 | -0.60 | 2.23 | 1.91 | 2.77 | 0.38 | 0.01 | 0.27 | 1.874 | 0.615 | 40.50 | 13.5 |
| 6.6 | 2.91 | 3.12 | 2.63 | 0.30 | 0.48 | -0.66 | 2.28 | 1.87 | 2.72 | 0.49 | 0.04 | -0.04 | 1.812 | 0.632 | 42.26 | 12.9 |
| 6.7 | 2.55 | 2.99 | 2.45 | 0.10 | 0.46 | -0.47 | 2.31 | 1.96 | 2.14 | 0.68 | 0.03 | -0.17 | 1.743 | 0.613 | 41.62 | 11.8 |
| 6.8 | 2.30 | 2.79 | 2.84 | -0.18 | 0.41 | -0.47 | 1.92 | 1.72 | 1.97 | 0.59 | 0.09 | -0.15 | 1.715 | 0.544 | 37.49 | 10.7 |
| 6.9 | 2.42 | 2.94 | 2.99 | -0.30 | 0.40 | -0.46 | 1.74 | 1.56 | 2.33 | 0.45 | 0.06 | -0.31 | 1.752 | 0.536 | 37.49 | 10.9 |
| 7.0 | 2.39 | 3.06 | 2.63 | -0.33 | 0.42 | -0.30 | 1.65 | 1.50 | 2.54 | 0.27 | 0.14 | -0.36 | 1.730 | 0.549 | 38.93 | 10.9 |
| 7.1 | 2.48 | 3.26 | 2.42 | -0.26 | 0.37 | -0.22 | 1.46 | 1.55 | 2.44 | 0.18 | 0.19 | -0.30 | 1.731 | 0.525 | 37.77 | 10.6 |
| 7.2 | 2.74 | 3.44 | 2.30 | -0.24 | 0.35 | -0.27 | 1.52 | 1.68 | 2.49 | 0.23 | 0.22 | -0.23 | 1.765 | 0.537 | 39.18 | 11.2 |
| 7.3 | 2.70 | 3.65 | 1.87 | -0.41 | 0.32 | -0.38 | 1.77 | 1.99 | 2.49 | 0.17 | 0.30 | -0.31 | 1.757 | 0.592 | 43.83 | 12.0 |
| 7.4 | 2.57 | 3.73 | 1.62 | -0.41 | 0.24 | -0.38 | 1.77 | 2.48 | 1.99 | -0.09 | 0.32 | -0.50 | 1.732 | 0.600 | 45.04 | 11.5 |
| 7.5 | 2.52 | 3.33 | 1.77 | -0.23 | 0.19 | -0.22 | 1.84 | 3.40 | 1.69 | -0.23 | 0.39 | -0.73 | 1.728 | 0.668 | 50.81 | 11.9 |
| 7.6 | 2.33 | 1.96 | 1.87 | -0.04 | 0.04 | 0.16 | 1.85 | 3.47 | 1.54 | -0.21 | 0.39 | -0.73 | 1.601 | 0.714 | 55.02 | 12.0 |
| 7.7 | 2.18 | 1.46 | 1.98 | 0.05 | -0.04 | 0.30 | 1.68 | 2.48 | 1.41 | -0.12 | 0.30 | -0.46 | 1.501 | 0.618 | 48.19 | 10.2 |
| 7.8 | 2.26 | 1.70 | 2.14 | 0.05 | -0.03 | 0.27 | 1.48 | 1.90 | 1.32 | -0.06 | 0.23 | -0.30 | 1.517 | 0.516 | 40.80 | 8.5 |
| 7.9 | 2.36 | 2.00 | 2.30 | 0.08 | -0.04 | 0.21 | 1.47 | 1.77 | 1.35 | -0.07 | 0.23 | -0.23 | 1.568 | 0.488 | 39.07 | 8.5 |
| 8.0 | 2.42 | 2.06 | 2.39 | 0.16 | -0.08 | 0.18 | 1.45 | 1.76 | 1.40 | -0.02 | 0.19 | -0.20 | 1.589 | 0.483 | 39.18 | 8.6 |
| 8.1 | 2.49 | 2.15 | 2.50 | 0.17 | -0.08 | 0.15 | 1.49 | 1.66 | 1.46 | 0.08 | 0.15 | -0.16 | 1.615 | 0.475 | 38.98 | 8.7 |
| 8.2 | 2.51 | 2.31 | 2.56 | 0.15 | -0.07 | 0.10 | 1.50 | 1.68 | 1.59 | 0.14 | 0.13 | -0.16 | 1.642 | 0.484 | 40.26 | 9.0 |
| 8.3 | 2.60 | 2.39 | 2.56 | 0.14 | -0.08 | 0.08 | 1.56 | 1.80 | 1.71 | 0.22 | 0.13 | -0.19 | 1.665 | 0.508 | 42.73 | 9.6 |
| 8.4 | 2.62 | 2.35 | 2.53 | 0.05 | -0.12 | 0.09 | 1.68 | 1.92 | 1.84 | 0.29 | 0.06 | -0.25 | 1.672 | 0.543 | 46.20 | 10.1 |
| 8.5 | 2.56 | 2.29 | 2.43 | -0.04 | -0.03 | 0.19 | 1.85 | 1.99 | 1.95 | 0.32 | -0.01 | -0.28 | 1.663 | 0.581 | 50.07 | 10.6 |
| 8.6 | 2.37 | 2.15 | 2.29 | -0.18 | 0.03 | 0.26 | 1.89 | 2.06 | 2.00 | 0.30 | 0.06 | -0.20 | 1.625 | 0.609 | 53.11 | 10.7 |
| 8.7 | 2.31 | 2.04 | 2.18 | -0.25 | 0.02 | 0.26 | 1.79 | 1.99 | 1.99 | 0.16 | 0.11 | -0.10 | 1.594 | 0.604 | 53.23 | 10.3 |
| 8.8 | 2.30 | 1.97 | 2.06 | -0.21 | -0.02 | 0.19 | 1.80 | 1.94 | 1.98 | 0.06 | 0.14 | -0.06 | 1.573 | 0.606 | 54.07 | 10.1 |
| 8.9 | 2.23 | 1.92 | 1.93 | -0.14 | -0.08 | 0.17 | 1.78 | 1.85 | 1.88 | 0.02 | 0.11 | -0.07 | 1.543 | 0.594 | 53.62 | 9.6 |
| 9.0 | 2.22 | 1.94 | 1.92 | -0.10 | -0.07 | 0.16 | 1.71 | 1.76 | 1.74 | 0.03 | 0.08 | -0.04 | 1.532 | 0.567 | 51.69 | 9.1 |
| 9.1 | 2.28 | 1.98 | 1.94 | -0.10 | -0.08 | 0.13 | 1.67 | 1.73 | 1.67 | 0.05 | 0.08 | -0.04 | 1.539 | 0.550 | 50.70 | 8.9 |
| 9.2 | 2.33 | 2.02 | 1.98 | -0.11 | -0.11 | 0.12 | 1.71 | 1.71 | 1.59 | 0.04 | 0.06 | -0.05 | 1.549 | 0.540 | 50.33 | 8.8 |
| 9.3 | 2.32 | 2.02 | 2.04 | -0.08 | -0.12 | 0.11 | 1.75 | 1.75 | 1.56 | 0.02 | 0.00 | -0.06 | 1.555 | 0.543 | 51.15 | 8.9 |
| 9.4 | 2.35 | 1.97 | 2.11 | -0.08 | -0.07 | 0.11 | 1.75 | 1.71 | 1.51 | 0.04 | -0.03 | -0.06 | 1.557 | 0.533 | 50.77 | 8.8 |
| 9.5 | 2.38 | 2.02 | 2.23 | -0.08 | -0.05 | 0.10 | 1.84 | 1.64 | 1.54 | 0.05 | -0.02 | -0.08 | 1.579 | 0.530 | 51.04 | 8.9 |
| 9.6 | 2.33 | 2.11 | 2.29 | -0.10 | -0.06 | 0.13 | 1.92 | 1.65 | 1.65 | 0.05 | -0.03 | -0.11 | 1.594 | 0.546 | 53.08 | 9.3 |
| 9.7 | 2.31 | 2.14 | 2.28 | -0.12 | -0.04 | 0.20 | 1.95 | 1.70 | 1.73 | 0.02 | -0.08 | -0.08 | 1.600 | 0.560 | 55.10 | 9.6 |
| 9.8 | 2.30 | 2.17 | 2.23 | -0.12 | 0.04 | 0.20 | 2.01 | 1.74 | 1.76 | 0.00 | -0.09 | 0.00 | 1.600 | 0.574 | 57.00 | 9.8 |
| 9.9 | 2.26 | 2.19 | 2.28 | -0.09 | 0.08 | 0.13 | 2.08 | 1.80 | 1.74 | -0.05 | -0.02 | 0.02 | 1.607 | 0.583 | 58.45 | 9.9 |
| 10.0 | 2.20 | 2.18 | 2.35 | -0.04 | 0.07 | 0.11 | 2.19 | 1.86 | 1.81 | -0.03 | 0.01 | 0.00 | 1.615 | 0.605 | 61.30 | 10.4 |
| 10.1 | 2.05 | 2.18 | 2.38 | -0.02 | 0.06 | 0.11 | 2.23 | 1.91 | 1.93 | -0.03 | 0.03 | -0.02 | 1.611 | 0.628 | 64.34 | 10.7 |
| 10.2 | 1.93 | 2.17 | 2.35 | 0.01 | 0.06 | 0.13 | 2.20 | 1.96 | 2.06 | -0.01 | 0.04 | -0.02 | 1.603 | 0.647 | 66.87 | 10.9 |
| 10.3 | 1.86 | 2.16 | 2.28 | 0.03 | 0.06 | 0.13 | 2.14 | 2.05 | 2.17 | 0.04 | 0.07 | 0.01 | 1.595 | 0.665 | 69.46 | 11.1 |
| 10.4 | 1.82 | 2.09 | 2.19 | 0.00 | 0.01 | 0.10 | 2.08 | 2.11 | 2.22 | 0.10 | 0.09 | 0.02 | 1.578 | 0.677 | 71.38 | 11.2 |
| 10.5 | 1.86 | 2.04 | 2.17 | -0.05 | -0.01 | 0.07 | 2.04 | 2.13 | 2.25 | 0.10 | 0.07 | 0.00 | 1.576 | 0.679 | 72.25 | 11.2 |
| 10.6 | 1.87 | 2.03 | 2.15 | -0.07 | -0.01 | 0.09 | 2.07 | 2.17 | 2.36 | 0.09 | 0.05 | -0.02 | 1.582 | 0.695 | 74.66 | 11.5 |
| 10.7 | 1.89 | 2.02 | 2.04 | -0.07 | 0.00 | 0.08 | 2.10 | 2.28 | 2.49 | 0.08 | 0.05 | -0.01 | 1.583 | 0.723 | 78.39 | 12.0 |
| 10.8 | 1.88 | 1.88 | 1.90 | -0.09 | -0.01 | 0.10 | 2.18 | 2.40 | 2.57 | 0.09 | 0.05 | -0.06 | 1.570 | 0.760 | 83.15 | 12.6 |
| 10.9 | 1.82 | 1.71 | 1.72 | -0.12 | 0.02 | 0.17 | 2.26 | 2.37 | 2.59 | 0.08 | 0.04 | -0.04 | 1.537 | 0.783 | 86.51 | 12.8 |
| 11.0 | 1.74 | 1.67 | 1.61 | -0.17 | 0.02 | 0.18 | 2.33 | 2.31 | 2.54 | 0.07 | 0.09 | 0.04 | 1.515 | 0.790 | 88.12 | 12.9 |
| 11.1 | 1.61 | 1.64 | 1.53 | -0.17 | -0.05 | 0.14 | 2.38 | 2.34 | 2.57 | 0.01 | 0.10 | 0.07 | 1.500 | 0.810 | 91.14 | 13.2 |
| 11.2 | 1.47 | 1.53 | 1.37 | -0.17 | -0.05 | 0.09 | 2.38 | 2.36 | 2.58 | -0.01 | 0.05 | 0.07 | 1.465 | 0.832 | 94.49 | 13.5 |
| 11.3 | 1.32 | 1.46 | 1.22 | -0.16 | -0.04 | 0.09 | 2.32 | 2.30 | 2.50 | -0.06 | 0.06 | 0.04 | 1.424 | 0.833 | 95.38 | 13.4 |
| 11.4 | 1.24 | 1.48 | 1.15 | -0.12 | -0.06 | 0.09 | 2.20 | 2.28 | 2.38 | -0.08 | 0.06 | 0.04 | 1.399 | 0.818 | 94.46 | 13.0 |
| 11.5 | 1.24 | 1.47 | 1.15 | -0.09 | -0.07 | 0.10 | 2.09 | 2.35 | 2.34 | -0.09 | 0.04 | 0.05 | 1.394 | 0.811 | 94.55 | 12.8 |
| 11.6 | 1.28 | 1.36 | 1.06 | -0.06 | -0.07 | 0.08 | 2.10 | 2.44 | 2.35 | -0.07 | -0.01 | 0.06 | 1.385 | 0.828 | 97.38 | 13.1 |
| 11.7 | 1.20 | 1.20 | 0.96 | -0.06 | -0.03 | 0.08 | 2.09 | 2.43 | 2.25 | -0.06 | -0.01 | 0.05 | 1.350 | 0.837 | 99.28 | 13.3 |
| 11.8 | 1.18 | 1.11 | 0.95 | -0.06 | -0.02 | 0.08 | 2.02 | 2.39 | 2.17 | -0.05 | 0.01 | 0.06 | 1.328 | 0.826 | 98.79 | 13.0 |
| 11.9 | 1.19 | 1.00 | 0.93 | -0.06 | -0.04 | 0.09 | 2.00 | 2.37 | 2.13 | -0.06 | 0.02 | 0.06 | 1.313 | 0.826 | 99.65 | 13.0 |
| 12.0 | 1.18 | 0.88 | 0.91 | -0.05 | -0.03 | 0.06 | 1.99 | 2.30 | 2.11 | -0.06 | 0.00 | 0.08 | 1.292 | 0.826 | 100.41 | 13.0 |
| 12.1 | 1.17 | 0.82 | 0.85 | -0.05 | -0.04 | 0.06 | 2.01 | 2.19 | 2.09 | -0.06 | 0.02 | 0.05 | 1.274 | 0.823 | 100.89 | 12.9 |
| 12.2 | 1.09 | 0.79 | 0.79 | -0.05 | -0.06 | 0.09 | 2.01 | 2.13 | 2.05 | -0.06 | -0.01 | 0.08 | 1.252 | 0.824 | 101.86 | 13.0 |
| 12.3 | 1.09 | 0.75 | 0.72 | -0.06 | -0.04 | 0.07 | 1.95 | 2.04 | 1.97 | -0.09 | -0.04 | 0.10 | 1.229 | 0.809 | 100.84 | 12.7 |
| 12.4 | 1.09 | 0.74 | 0.72 | -0.01 | -0.01 | 0.06 | 1.99 | 1.99 | 1.88 | -0.12 | -0.06 | 0.11 | 1.221 | 0.801 | 100.63 | 12.5 |
| 12.5 | 1.03 | 0.71 | 0.71 | 0.05 | 0.03 | 0.04 | 2.00 | 1.94 | 1.84 | -0.08 | -0.05 | 0.13 | 1.206 | 0.798 | 101.10 | 12.4 |
| 12.6 | 0.98 | 0.68 | 0.72 | 0.04 | 0.06 | 0.00 | 2.00 | 1.88 | 1.77 | -0.02 | -0.03 | 0.13 | 1.192 | 0.791 | 101.00 | 12.3 |
| 12.7 | 0.91 | 0.69 | 0.73 | -0.01 | 0.09 | -0.03 | 1.99 | 1.82 | 1.76 | -0.02 | 0.01 | 0.11 | 1.181 | 0.785 | 101.08 | 12.1 |
| 12.8 | 0.85 | 0.68 | 0.71 | -0.01 | 0.08 | -0.03 | 1.95 | 1.81 | 1.74 | -0.05 | 0.08 | 0.09 | 1.167 | 0.785 | 101.80 | 12.2 |
| 12.9 | 0.82 | 0.63 | 0.70 | 0.01 | 0.01 | -0.04 | 1.90 | 1.76 | 1.70 | -0.05 | 0.11 | 0.10 | 1.150 | 0.778 | 101.69 | 12.0 |
| 13.0 | 0.78 | 0.63 | 0.69 | 0.02 | -0.02 | -0.06 | 1.88 | 1.69 | 1.70 | -0.04 | 0.07 | 0.09 | 1.137 | 0.771 | 101.56 | 11.9 |
| 13.1 | 0.75 | 0.66 | 0.65 | 0.01 | -0.01 | -0.08 | 1.83 | 1.64 | 1.65 | -0.03 | 0.05 | 0.08 | 1.124 | 0.760 | 100.91 | 11.7 |
| 13.2 | 0.72 | 0.68 | 0.66 | -0.01 | 0.00 | -0.10 | 1.83 | 1.63 | 1.62 | -0.06 | 0.07 | 0.05 | 1.121 | 0.756 | 101.12 | 11.6 |
| 13.5 | 0.58 | 0.60 | 0.59 | 0.10 | -0.07 | -0.05 | 1.68 | 1.62 | 1.47 | -0.05 | 0.03 | -0.04 | 1.068 | 0.744 | 101.80 | 11.6 |
| 14.0 | 0.52 | 0.50 | 0.59 | 0.04 | -0.04 | 0.00 | 1.42 | 1.42 | 1.30 | 0.06 | 0.00 | -0.03 | 1.005 | 0.687 | 97.49 | 10.5 |
| 14.5 | 0.53 | 0.56 | 0.62 | -0.03 | 0.01 | 0.00 | 1.28 | 1.20 | 1.19 | 0.04 | 0.02 | -0.02 | 0.979 | 0.624 | 91.78 | 9.1 |
| 15.0 | 0.55 | 0.55 | 0.65 | -0.02 | 0.00 | 0.01 | 1.08 | 1.07 | 1.04 | 0.00 | 0.03 | -0.03 | 0.948 | 0.562 | 85.38 | 7.8 |
| 15.5 | 0.60 | 0.58 | 0.68 | 0.00 | -0.03 | 0.04 | 0.92 | 0.89 | 0.96 | 0.02 | 0.04 | 0.00 | 0.931 | 0.494 | 77.57 | 6.3 |
| 16.0 | 0.71 | 0.68 | 0.76 | 0.02 | -0.05 | 0.03 | 0.89 | 0.82 | 0.91 | 0.04 | 0.03 | 0.01 | 0.962 | 0.454 | 73.66 | 5.2 |
| 16.5 | 0.78 | 0.75 | 0.81 | -0.02 | -0.05 | 0.02 | 0.85 | 0.78 | 0.87 | 0.04 | 0.02 | 0.02 | 0.980 | 0.424 | 70.93 | 4.4 |
| 17.0 | 0.82 | 0.84 | 0.82 | -0.06 | -0.06 | -0.01 | 0.81 | 0.76 | 0.87 | 0.03 | -0.01 | 0.00 | 0.997 | 0.408 | 70.23 | 4.0 |
| 17.5 | 0.88 | 0.87 | 0.81 | -0.01 | -0.03 | 0.01 | 0.81 | 0.75 | 0.87 | 0.02 | -0.03 | -0.02 | 1.009 | 0.402 | 71.35 | 3.9 |
| 18.0 | 0.88 | 0.89 | 0.84 | -0.03 | -0.03 | 0.00 | 0.83 | 0.77 | 0.82 | -0.01 | -0.02 | -0.01 | 1.013 | 0.397 | 72.39 | 3.7 |
| 18.5 | 0.87 | 0.94 | 0.85 | -0.04 | -0.02 | 0.03 | 0.83 | 0.78 | 0.81 | 0.02 | -0.02 | -0.01 | 1.021 | 0.395 | 74.03 | 3.7 |
| 19.0 | 0.87 | 0.91 | 0.87 | -0.04 | -0.01 | 0.00 | 0.81 | 0.79 | 0.80 | -0.01 | -0.03 | -0.01 | 1.018 | 0.393 | 75.65 | 3.7 |
| 19.5 | 0.90 | 0.89 | 0.85 | -0.04 | -0.01 | 0.04 | 0.79 | 0.80 | 0.81 | 0.00 | -0.03 | -0.01 | 1.018 | 0.395 | 78.00 | 3.7 |
| 20.0 | 0.89 | 0.92 | 0.87 | -0.02 | 0.01 | 0.02 | 0.79 | 0.78 | 0.78 | -0.01 | -0.01 | 0.00 | 1.021 | 0.384 | 77.89 | 3.5 |
| 20.5 | 0.89 | 0.89 | 0.87 | -0.02 | -0.01 | 0.01 | 0.76 | 0.81 | 0.75 | 0.00 | 0.00 | 0.01 | 1.015 | 0.381 | 79.17 | 3.5 |
| 21.0 | 0.89 | 0.90 | 0.89 | -0.05 | -0.01 | 0.03 | 0.76 | 0.78 | 0.75 | 0.02 | -0.02 | 0.01 | 1.016 | 0.376 | 79.94 | 3.4 |
| 21.5 | 0.94 | 0.93 | 0.89 | -0.03 | -0.01 | 0.02 | 0.72 | 0.75 | 0.73 | 0.01 | -0.02 | 0.01 | 1.023 | 0.360 | 78.38 | 3.1 |
| 22.0 | 0.93 | 0.95 | 0.96 | -0.05 | 0.00 | 0.02 | 0.75 | 0.81 | 0.76 | 0.00 | -0.01 | 0.01 | 1.041 | 0.371 | 82.74 | 3.2 |
| 22.5 | 0.90 | 0.86 | 0.89 | -0.07 | 0.02 | 0.02 | 0.74 | 0.82 | 0.84 | -0.01 | -0.01 | 0.02 | 1.018 | 0.393 | 89.54 | 3.7 |
| 23.0 | 0.99 | 0.89 | 0.88 | -0.07 | 0.02 | 0.00 | 0.71 | 0.78 | 0.77 | -0.01 | -0.02 | 0.01 | 1.027 | 0.367 | 85.63 | 3.2 |
| 23.5 | 1.10 | 0.95 | 0.95 | -0.07 | 0.01 | 0.02 | 0.72 | 0.73 | 0.73 | -0.01 | 0.00 | 0.00 | 1.058 | 0.343 | 81.67 | 2.8 |
| 24.0 | 1.34 | 1.06 | 1.07 | -0.12 | 0.04 | 0.00 | 0.84 | 0.76 | 0.80 | -0.07 | -0.02 | 0.03 | 1.132 | 0.353 | 85.90 | 3.1 |
| 24.5 | 1.46 | 1.13 | 1.10 | -0.09 | 0.05 | -0.02 | 1.70 | 1.04 | 1.04 | -0.28 | 0.09 | 0.01 | 1.224 | 0.515 | 127.84 | 6.0 |

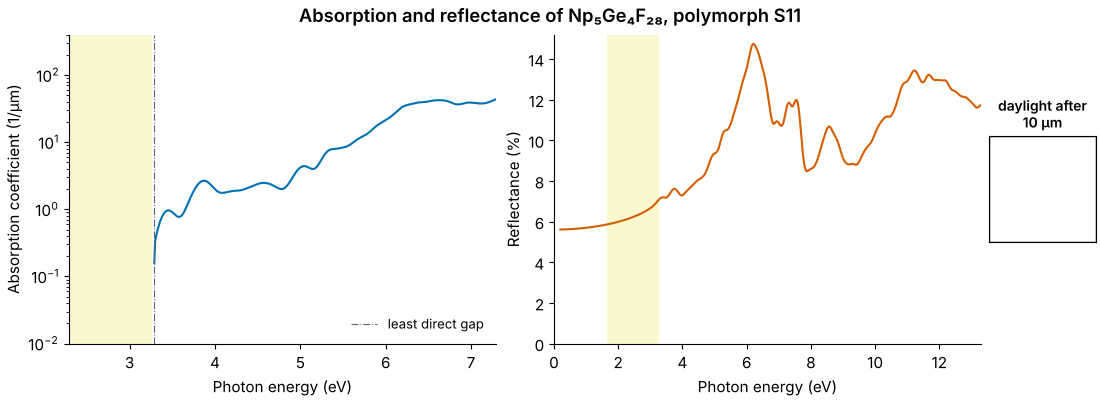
The absorption coefficient of the mean permittivity (left), and the reflectance face on as a mean over polarisations, smoothed by 0.05 eV (middle), with no correction to its gap. Yellow marks the visible range. The square is the colour of daylight after 10 µm of the crystal, with no loss to reflection.

Daylight that has passed 10 µm of the crystal has the CIELAB coordinates L* 100, a* 0, b* 0, which is colourless. Daylight and the eye are the CIE's standards, D65 and the observer of 1931. Excitons, which are left out, absorb below the gap, and so could colour it.

These are the most prominent peaks of the mean ε₂ between bands below 13 eV, after smoothing by 0.1 eV. The shares are those of the transitions within 0.25 eV of each, by the shells on which they start and end.

| Energy (eV) | ε₂ | Largest shares |
| --- | --- | --- |
| 6.42 | 2.30 | F p → Np f 25%, F p → Ge p 9% and Ge s → Np f 9% |
| 7.52 | 2.21 | F p → Np f 27%, F p → Np d 13% and Ge s → Np d 11% |
| 8.62 | 1.94 | F p → Np f 35%, F p → Np d 17% and F p → Ge p 11% |
| 11.12 | 2.42 | F p → Np d 41%, F p → Ge p 14% and F p → F p 12% |

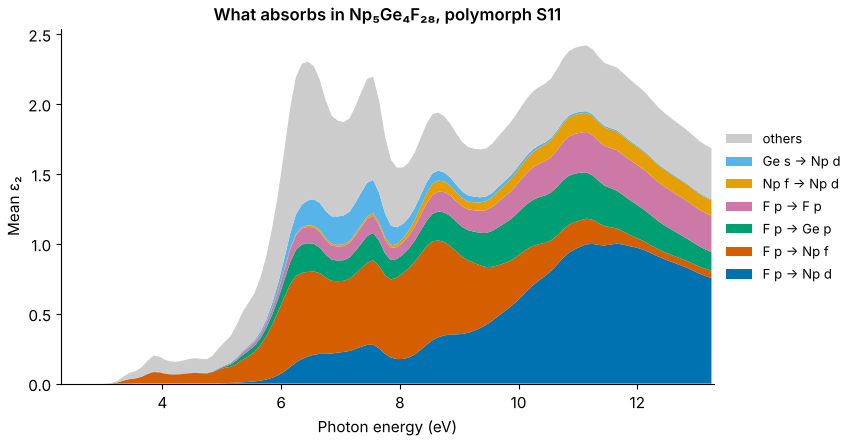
The mean ε₂, with no correction to its gap, smoothed by 0.1 eV and split by the shells on which its transitions start and end. The shares are those at the coarser mesh's points, by the states' weights in the atoms' spheres.

#### Energy loss and films

A fast electron loses energy in proportion to −Im(1/ε), which peaks at a plasmon, where ε₁ passes through zero. A peak at which ε₁ stays far from zero comes from transitions between bands, and the main plasmon can lie above the range shown. Local fields, which are left out, move such peaks, and transitions above 30 eV count here only by their static part.

A free-standing film of thickness d passes the share |(1 − r²) e^(iδ) / (1 − r² e^(2iδ))|² of the light, with r = (√ε − 1)/(√ε + 1) and δ = 2π √ε d/λ. The table gives it in %, for the mean permittivity.

| Wavelength (nm) | 50 nm | 200 nm | 1000 nm |
| --- | --- | --- | --- |
| 193 | 11.8 | 0.0 | 0.0 |
| 248 | 68.1 | 38.3 | 1.2 |
| 355 | 72.1 | 80.7 | 34.3 |
| 405 | 77.5 | 81.9 | 78.2 |
| 486 | 81.8 | 80.4 | 95.6 |
| 589 | 86.0 | 96.3 | 80.4 |
| 656 | 88.1 | 100.0 | 99.9 |
| 1064 | 94.8 | 81.5 | 99.0 |
| 1550 | 97.4 | 80.7 | 97.8 |
| 2500 | 99.0 | 88.2 | 85.9 |

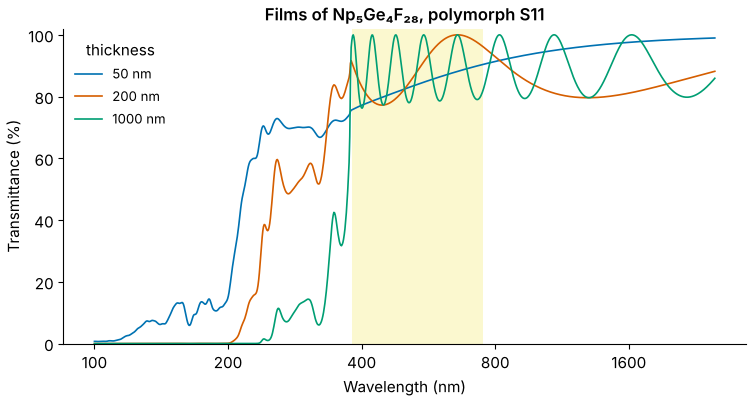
The transmittance of free-standing films of fine grains, with their interference fringes, with no correction to its gap. Yellow marks the visible range.

#### Refractive index

Under the gap the principal indices are the roots of the tensor's eigenvalues, and the birefringence is the greatest less the least. The lattice's part, which lowers the index in the infrared, is left out.

| Wavelength (nm) | Least | Middle | Greatest | Mean | Birefringence |
| --- | --- | --- | --- | --- | --- |
| 405 | 1.679 | 1.691 | 1.732 | 1.700 | 0.053 |
| 486 | 1.649 | 1.661 | 1.696 | 1.669 | 0.047 |
| 589 | 1.633 | 1.645 | 1.677 | 1.651 | 0.044 |
| 656 | 1.626 | 1.638 | 1.670 | 1.645 | 0.043 |
| 1064 | 1.612 | 1.624 | 1.652 | 1.629 | 0.041 |
| 1550 | 1.607 | 1.619 | 1.647 | 1.625 | 0.040 |
| 2500 | 1.605 | 1.617 | 1.645 | 1.622 | 0.040 |
| 5000 | 1.604 | 1.616 | 1.643 | 1.621 | 0.040 |

The Abbe number is (n₅₈₉ − 1)/(n₄₈₆ − n₆₅₆) = 0.6514/0.02407 = 27. Infrared phonons and excitons, which are missing, would both lower it.

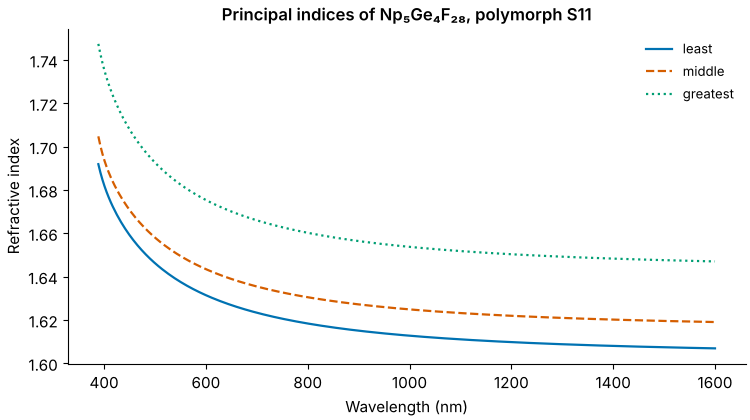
The three principal refractive indices where the crystal doesn't absorb by direct transitions, with no correction to its gap. The lattice's part is left out.

Up to 2.47 eV the mean permittivity fits Sellmeier's form n² = 1.8894 + 0.7370 λ²/(λ² − 0.04180), with λ in µm, and misses by 7.5e-05 as a root mean square. From it come the group index, n − λ dn/dλ, and the dispersion of the group velocity, λ³/(2πc²) d²n/dλ². The lattice's part, which turns the dispersion negative in the infrared, is left out.

| Wavelength (nm) | Index | Group index | Dispersion (fs²/mm) |
| --- | --- | --- | --- |
| 589 | 1.651 | 1.721 | 254 |
| 656 | 1.645 | 1.698 | 211 |
| 1064 | 1.629 | 1.647 | 107 |
| 1550 | 1.625 | 1.633 | 69 |
| 2500 | 1.622 | 1.625 | 41 |

#### Error bars

Each value was found again from the coarser mesh's spectrum, and its error bar is the size of the change. That covers the sampling of the Brillouin zone alone. Neither covers excitons, local fields or the lattice's motion.

|  | Finer mesh | Coarser mesh | ± |
| --- | --- | --- | --- |
| Mean electronic permittivity | 2.626 | 2.627 | 0.001 |
| Least principal permittivity | 2.569 | 2.570 | 0.001 |
| Greatest principal permittivity | 2.699 | 2.700 | 0.000 |
| Mean index at 589 nm | 1.6514 | 1.6515 | 0.0002 |
| Birefringence at 589 nm without local fields | 0.0441 | 0.0440 | 0.0001 |
| Abbe number | 27.1 | 27.1 | 0.0 |
| Energy at which absorption first reaches 1 per µm (eV) | 3.653 | 3.652 | 0.001 |
| Absorption 0.5 eV above the least direct gap (1/µm) | 2.25 | 2.26 | 0.01 |
| Absorption 1 eV above the least direct gap (1/µm) | 1.91 | 1.89 | 0.03 |
| Reflectance at 589 nm (%) | 6.04 | 6.04 | 0.00 |

#### Limits

No hybrid's gap was found, because the electrons didn't settle, so the spectrum keeps r²SCAN+rVV10+U's gap, which is probably too narrow.

The filling of the f shell comes from one start, and other fillings weren't searched here.

Local fields differ between the axes, so they can change the birefringence by far more than its error bar here. A self-consistent response to a field includes them, and this spectrum doesn't.

Gaussians at a few k-points give the absorption just above the edge as separate bumps, and what they spill under the least direct gap is cut from ε₂ but kept in ε₁. So the onset and any thin film's efficiency are rough.

Transitions within an open shell (d–d or f–f), which are weak but can set a crystal's colour, aren't described by independent electrons. Nor are the multiplets and the pull of a hole left in such a shell, so an edge that starts on one is rough.



Further known sources of error: the limited number of empty bands.

## Carrier masses of Np5Ge4F28 (S11)

The bands are VASP's, in r²SCAN, with a Hubbard U where the polymorph has one.

The values are those of state S11, which stands for the polymorph.

### The bands

The cell, in Å, is the one relaxed in r²SCAN+rVV10, with 37 atoms. Tensors below are in its Cartesian frame, directions in square brackets are the nearest short multiples of its vectors, within 8°, and k-points are fractions of its reciprocal vectors.

```
    8.0958    -0.1517     0.1996
   -0.0205     8.4799     0.2378
    0.9910     0.2568     8.4663
```

The density was found in r²SCAN+U without spin–orbit coupling, in VASP, with plane waves to 500 eV on a 3×3×3 mesh. rVV10, which serves the forces, is left out. U − J is 5.3 eV on Np f, as fixed by matching HSE06's gap in this compound. The moments were started opposed, as in the lowest of the calculated orders that fit this cell, and the cell ended with 3.0 μB. That state is kept at every temperature. That parts the two spins' edges by 29 meV for holes and 91 meV for electrons. Once heat disorders the moments both spins would count alike, which can double a band's effective density of states and add up to (k/e) ln 2 to the size of its Seebeck coefficient.

VASP printed these iterations, with the energy, its change and the residuals:

```
       N       E                     dE             d eps       ncg     rms          rms(c)
DAV:   1     0.635805311791E+04    0.63581E+04   -0.13201E+05 15822   0.279E+03
DAV:   2     0.156862540860E+04   -0.47894E+04   -0.43690E+04 12330   0.105E+03
DAV:   3    -0.313911555107E+03   -0.18825E+04   -0.15756E+04 16317   0.415E+02
DAV:   4    -0.724905580926E+03   -0.41099E+03   -0.39822E+03 16569   0.220E+02
DAV:   5    -0.758800940271E+03   -0.33895E+02   -0.33611E+02 20160   0.795E+01
DAV:   6    -0.760699659695E+03   -0.18987E+01   -0.18907E+01 22212   0.157E+01    0.389E+01
DAV:   7    -0.660890481029E+03    0.99809E+02   -0.26533E+01 15795   0.286E+01    0.307E+01
DAV:   8    -0.663679257091E+03   -0.27888E+01   -0.21054E+01 19692   0.174E+01    0.215E+01
DAV:   9    -0.669925816619E+03   -0.62466E+01   -0.22896E+01 22185   0.306E+01    0.143E+01
DAV:  10    -0.671480125071E+03   -0.15543E+01   -0.63010E+00 16155   0.150E+01    0.112E+01
DAV:  11    -0.673084844073E+03   -0.16047E+01   -0.19043E+00 21195   0.811E+00    0.573E+00
DAV:  12    -0.673969909365E+03   -0.88507E+00   -0.63253E-01 21150   0.738E+00    0.208E+00
DAV:  13    -0.674231916654E+03   -0.26201E+00   -0.47998E-01 17622   0.405E+00    0.147E+00
DAV:  14    -0.674346426956E+03   -0.11451E+00   -0.19620E-01 17280   0.182E+00    0.135E+00
DAV:  15    -0.674404683711E+03   -0.58257E-01   -0.47636E-02 18261   0.774E-01    0.122E+00
DAV:  16    -0.674636234336E+03   -0.23155E+00   -0.50313E-02 22104   0.264E+00    0.879E-01
DAV:  17    -0.674836270030E+03   -0.20004E+00   -0.74204E-02 22014   0.280E+00    0.759E-01
DAV:  18    -0.674926644006E+03   -0.90374E-01   -0.54627E-02 20907   0.143E+00    0.691E-01
DAV:  19    -0.675101241974E+03   -0.17460E+00   -0.43890E-02 21510   0.278E+00    0.531E-01
DAV:  20    -0.675176341297E+03   -0.75099E-01   -0.55254E-02 19215   0.154E+00    0.505E-01
DAV:  21    -0.675240324678E+03   -0.63983E-01   -0.20218E-02 20187   0.127E+00    0.431E-01
DAV:  22    -0.675336719734E+03   -0.96395E-01   -0.63785E-02 20817   0.258E+00    0.334E-01
DAV:  23    -0.675355131467E+03   -0.18412E-01   -0.45069E-02 15723   0.913E-01    0.319E-01
DAV:  24    -0.675370457152E+03   -0.15326E-01   -0.49153E-03 20043   0.506E-01    0.280E-01
DAV:  25    -0.675403495615E+03   -0.33038E-01   -0.17256E-02 21294   0.126E+00    0.214E-01
DAV:  26    -0.675427609090E+03   -0.24113E-01   -0.15355E-02 20799   0.117E+00    0.183E-01
DAV:  27    -0.675435850812E+03   -0.82417E-02   -0.93123E-03 17109   0.474E-01    0.176E-01
DAV:  28    -0.675442625239E+03   -0.67744E-02   -0.25264E-03 16056   0.315E-01    0.166E-01
DAV:  29    -0.675462307867E+03   -0.19683E-01   -0.94762E-03 19512   0.102E+00    0.145E-01
DAV:  30    -0.675474100746E+03   -0.11793E-01   -0.83971E-03 19584   0.728E-01    0.142E-01
DAV:  31    -0.675481965682E+03   -0.78649E-02   -0.40300E-03 19089   0.480E-01    0.137E-01
DAV:  32    -0.675487058990E+03   -0.50933E-02   -0.22069E-03 16443   0.313E-01    0.134E-01
DAV:  33    -0.675498979247E+03   -0.11920E-01   -0.48908E-03 19881   0.721E-01    0.119E-01
DAV:  34    -0.675512412395E+03   -0.13433E-01   -0.84943E-03 19521   0.934E-01    0.113E-01
DAV:  35    -0.675516559314E+03   -0.41469E-02   -0.56762E-03 15516   0.346E-01    0.116E-01
DAV:  36    -0.675518750822E+03   -0.21915E-02   -0.15929E-03 13437   0.164E-01    0.120E-01
DAV:  37    -0.675517994600E+03    0.75622E-03   -0.47680E-04 10791   0.127E-01    0.128E-01
DAV:  38    -0.675521940471E+03   -0.39459E-02   -0.27848E-04 11142   0.289E-01    0.117E-01
DAV:  39    -0.675533758941E+03   -0.11818E-01   -0.50915E-03 18720   0.860E-01    0.101E-01
DAV:  40    -0.675540825893E+03   -0.70670E-02   -0.47849E-03 18504   0.518E-01    0.101E-01
DAV:  41    -0.675546428731E+03   -0.56028E-02   -0.23572E-03 16722   0.422E-01    0.100E-01
DAV:  42    -0.675547931784E+03   -0.15031E-02   -0.14890E-03 13662   0.157E-01    0.102E-01
DAV:  43    -0.675549444174E+03   -0.15124E-02   -0.21878E-04 10440   0.109E-01    0.994E-02
DAV:  44    -0.675562504181E+03   -0.13060E-01   -0.78947E-03 19305   0.105E+00    0.959E-02
DAV:  45    -0.675567462272E+03   -0.49581E-02   -0.40958E-03 18603   0.426E-01    0.931E-02
DAV:  46    -0.675573419698E+03   -0.59574E-02   -0.22336E-03 18279   0.507E-01    0.940E-02
DAV:  47    -0.675583687952E+03   -0.10268E-01   -0.63010E-03 19323   0.930E-01    0.937E-02
DAV:  48    -0.675595145333E+03   -0.11457E-01   -0.12085E-02 19341   0.116E+00    0.930E-02
DAV:  49    -0.675595998719E+03   -0.85339E-03   -0.72591E-03 13752   0.379E-01    0.106E-01
DAV:  50    -0.675601633125E+03   -0.56344E-02   -0.25715E-03 17919   0.615E-01    0.928E-02
DAV:  51    -0.675603490225E+03   -0.18571E-02   -0.14588E-03 18837   0.214E-01    0.938E-02
DAV:  52    -0.675606440568E+03   -0.29503E-02   -0.60127E-04 13707   0.317E-01    0.888E-02
DAV:  53    -0.675612489312E+03   -0.60487E-02   -0.37028E-03 19413   0.680E-01    0.775E-02
DAV:  54    -0.675620921288E+03   -0.84320E-02   -0.98390E-03 19971   0.112E+00    0.818E-02
DAV:  55    -0.675621580727E+03   -0.65944E-03   -0.51807E-03 13338   0.305E-01    0.800E-02
DAV:  56    -0.675622308563E+03   -0.72784E-03   -0.50320E-04 11043   0.154E-01    0.711E-02
DAV:  57    -0.675623112173E+03   -0.80361E-03   -0.28490E-04 10728   0.116E-01    0.705E-02
DAV:  58    -0.675623264057E+03   -0.15188E-03   -0.12169E-04  8622   0.498E-02    0.720E-02
DAV:  59    -0.675624111979E+03   -0.84792E-03   -0.44232E-05  7794   0.106E-01    0.699E-02
DAV:  60    -0.675627103714E+03   -0.29917E-02   -0.86117E-04 14445   0.379E-01    0.667E-02
DAV:  61    -0.675631997725E+03   -0.48940E-02   -0.37122E-03 19458   0.629E-01    0.642E-02
DAV:  62    -0.675636515697E+03   -0.45180E-02   -0.39065E-03 18513   0.597E-01    0.630E-02
DAV:  63    -0.675637013144E+03   -0.49745E-03   -0.18667E-03 12303   0.140E-01    0.702E-02
DAV:  64    -0.675636956425E+03    0.56719E-04   -0.11507E-04  8613   0.521E-02    0.705E-02
DAV:  65    -0.675636615264E+03    0.34116E-03   -0.83637E-06  6804   0.503E-02    0.727E-02
DAV:  66    -0.675637421202E+03   -0.80594E-03   -0.17326E-05  6930   0.115E-01    0.688E-02
DAV:  67    -0.675639099172E+03   -0.16780E-02   -0.27247E-04 11547   0.241E-01    0.687E-02
DAV:  68    -0.675633937941E+03    0.51612E-02   -0.21140E-03 16587   0.681E-01    0.813E-02
DAV:  69    -0.675633429387E+03    0.50855E-03   -0.40364E-04 13122   0.103E-01    0.815E-02
DAV:  70    -0.675632722180E+03    0.70721E-03   -0.74096E-05  7695   0.908E-02    0.848E-02
DAV:  71    -0.675632347734E+03    0.37445E-03   -0.13895E-04  8586   0.601E-02    0.849E-02
DAV:  72    -0.675631124515E+03    0.12232E-02   -0.14518E-04  9738   0.145E-01    0.914E-02
DAV:  73    -0.675631785070E+03   -0.66056E-03   -0.69156E-05  8352   0.120E-01    0.828E-02
DAV:  74    -0.675633809960E+03   -0.20249E-02   -0.34196E-04 10899   0.254E-01    0.746E-02
DAV:  75    -0.675635816812E+03   -0.20069E-02   -0.53735E-04 13338   0.263E-01    0.705E-02
DAV:  76    -0.675636915037E+03   -0.10982E-02   -0.66921E-04 13518   0.145E-01    0.732E-02
DAV:  77    -0.675633487456E+03    0.34276E-02   -0.80252E-04 14013   0.407E-01    0.916E-02
DAV:  78    -0.675632763608E+03    0.72385E-03   -0.39190E-04 12501   0.110E-01    0.978E-02
DAV:  79    -0.675632351855E+03    0.41175E-03   -0.87634E-05  8568   0.618E-02    0.101E-01
DAV:  80    -0.675632455604E+03   -0.10375E-03   -0.58176E-05  7677   0.431E-02    0.988E-02
DAV:  81    -0.675632442393E+03    0.13211E-04   -0.60390E-06  6696   0.356E-02    0.101E-01
DAV:  82    -0.675637586251E+03   -0.51439E-02   -0.35046E-03 18099   0.855E-01    0.116E-01
DAV:  83    -0.675638738108E+03   -0.11519E-02   -0.12835E-03 17451   0.184E-01    0.118E-01
DAV:  84    -0.675638431573E+03    0.30653E-03   -0.17677E-04  9711   0.925E-02    0.118E-01
DAV:  85    -0.675635638305E+03    0.27933E-02   -0.45349E-04 12357   0.277E-01    0.134E-01
DAV:  86    -0.675634342337E+03    0.12960E-02   -0.65634E-04 14724   0.218E-01    0.130E-01
DAV:  87    -0.675632364944E+03    0.19774E-02   -0.19761E-03 16974   0.513E-01    0.106E-01
DAV:  88    -0.675630310710E+03    0.20542E-02   -0.18232E-03 17415   0.288E-01    0.105E-01
DAV:  89    -0.675630255088E+03    0.55622E-04   -0.48713E-04 10188   0.809E-02    0.953E-02
DAV:  90    -0.675630135635E+03    0.11945E-03   -0.48636E-05  7407   0.358E-02    0.934E-02
DAV:  91    -0.675630133519E+03    0.21165E-05   -0.16174E-05  6903   0.181E-02
   1 F= -.67563013E+03 E0= -.67563013E+03  d E =-.323668E-28  mag=    -3.0001
```

Transport needs the bands' slopes within a few kT of each edge, which a uniform mesh smooths over where a valley is narrow. So the levels were found on a 6×6×6 mesh. No band bends sharply enough near an edge to need a finer spacing there. The mesh has 112 distinct k-points. 8 valence and 24 conduction levels come within 1.2 eV of the edges, and BoltzTraP2 fitted each by a Fourier series that reaches 94 Å in real space. The density, the levels and the fit took 4687 s on 60 CPUs (AMD EPYC).

These are the levels in eV that VASP returned at those k-points, beginning with the nearest to either edge. V1 is the highest valence level and C1 the lowest conduction level.

| k | V3 | V2 | V1 | C1 | C2 | C3 |
| --- | --- | --- | --- | --- | --- | --- |
| (0, 0.5, 0) | 1.1700 | 1.3283 | 1.3570 | 4.5893 | 4.6326 | 4.6858 |
| (0, 0, 0) | 1.0889 | 1.2041 | 1.2222 | 4.5858 | 4.6298 | 4.6766 |
| (0.167, 0, 0) | 1.1071 | 1.2054 | 1.2191 | 4.5858 | 4.6303 | 4.6769 |
| (0.333, 0, 0) | 1.1135 | 1.2195 | 1.2270 | 4.5859 | 4.6314 | 4.6777 |
| (0.5, 0, 0) | 1.1047 | 1.2308 | 1.2361 | 4.5859 | 4.6319 | 4.6782 |
| (0.167, 0, −0.167) | 1.1119 | 1.2029 | 1.2160 | 4.5861 | 4.6298 | 4.6772 |
| (0.333, 0, −0.167) | 1.1177 | 1.2166 | 1.2234 | 4.5861 | 4.6308 | 4.6778 |
| (0, 0, 0.167) | 1.0926 | 1.2034 | 1.2225 | 4.5862 | 4.6292 | 4.6768 |
| (0.5, 0, 0.167) | 1.1111 | 1.2252 | 1.2314 | 4.5863 | 4.6311 | 4.6779 |
| (0.167, 0, 0.167) | 1.1056 | 1.2049 | 1.2212 | 4.5864 | 4.6295 | 4.6768 |
| (0.333, 0, 0.167) | 1.1174 | 1.2137 | 1.2236 | 4.5864 | 4.6305 | 4.6774 |
| (0.333, 0.167, −0.167) | 1.1146 | 1.2443 | 1.2542 | 4.5866 | 4.6315 | 4.6804 |
| (0.333, −0.167, 0) | 1.1538 | 1.2418 | 1.2522 | 4.5866 | 4.6318 | 4.6792 |
| (0.5, 0.167, 0) | 1.1208 | 1.2536 | 1.2604 | 4.5866 | 4.6324 | 4.6799 |
| (0.167, 0.167, −0.167) | 1.1173 | 1.2404 | 1.2577 | 4.5867 | 4.6305 | 4.6803 |
| (0.167, −0.167, 0) | 1.1594 | 1.2353 | 1.2539 | 4.5867 | 4.6307 | 4.6786 |
| (0.5, 0.167, −0.167) | 1.1340 | 1.2442 | 1.2535 | 4.5867 | 4.6317 | 4.6800 |
| (0, 0.167, 0) | 1.1304 | 1.2418 | 1.2637 | 4.5868 | 4.6303 | 4.6789 |
| (0.333, 0.167, 0) | 1.0983 | 1.2525 | 1.2614 | 4.5868 | 4.6319 | 4.6801 |
| (0, 0.167, −0.167) | 1.1335 | 1.2408 | 1.2657 | 4.5869 | 4.6298 | 4.6798 |
| (0.167, 0, −0.333) | 1.1252 | 1.1938 | 1.2088 | 4.5869 | 4.6287 | 4.6773 |
| (0.167, 0.167, 0) | 1.1012 | 1.2465 | 1.2626 | 4.5869 | 4.6309 | 4.6796 |
| (0.333, −0.167, 0.167) | 1.1607 | 1.2337 | 1.2490 | 4.5869 | 4.6308 | 4.6794 |
| (0.167, −0.167, 0.167) | 1.1548 | 1.2358 | 1.2592 | 4.5870 | 4.6299 | 4.6792 |
| (0.333, 0, −0.333) | 1.1318 | 1.2049 | 1.2121 | 4.5870 | 4.6294 | 4.6775 |
| (0, 0, 0.333) | 1.1071 | 1.1975 | 1.2188 | 4.5871 | 4.6282 | 4.6771 |
| (0.167, −0.167, −0.167) | 1.1662 | 1.2200 | 1.2325 | 4.5871 | 4.6302 | 4.6784 |
| (0.333, −0.167, −0.167) | 1.1537 | 1.2330 | 1.2382 | 4.5871 | 4.6311 | 4.6790 |
| (0.5, 0, 0.333) | 1.1269 | 1.2136 | 1.2201 | 4.5871 | 4.6297 | 4.6776 |
| (0.167, 0, 0.333) | 1.1152 | 1.1998 | 1.2179 | 4.5873 | 4.6284 | 4.6770 |
| (0.333, 0, 0.333) | 1.1285 | 1.2046 | 1.2153 | 4.5873 | 4.6291 | 4.6772 |
| (0.333, 0.167, −0.333) | 1.1400 | 1.2176 | 1.2274 | 4.5873 | 4.6301 | 4.6801 |
| (0.5, 0.167, 0.167) | 1.1224 | 1.2435 | 1.2485 | 4.5873 | 4.6314 | 4.6794 |
| (0, 0.167, 0.167) | 1.1315 | 1.2261 | 1.2456 | 4.5874 | 4.6298 | 4.6784 |
| (0.167, 0.167, −0.333) | 1.1382 | 1.2133 | 1.2319 | 4.5874 | 4.6294 | 4.6803 |
| (0.5, 0.167, −0.333) | 1.1533 | 1.2221 | 1.2307 | 4.5874 | 4.6301 | 4.6799 |
| (0, 0, 0.5) | 1.1188 | 1.1908 | 1.2140 | 4.5875 | 4.6277 | 4.6773 |
| (0.333, 0.167, 0.167) | 1.1007 | 1.2390 | 1.2476 | 4.5875 | 4.6309 | 4.6793 |
| (0.5, 0, 0.5) | 1.1371 | 1.2066 | 1.2125 | 4.5875 | 4.6290 | 4.6775 |
| (0, 0.167, −0.333) | 1.1418 | 1.2206 | 1.2471 | 4.5876 | 4.6287 | 4.6801 |
| (0.167, 0, 0.5) | 1.1303 | 1.1900 | 1.2082 | 4.5876 | 4.6280 | 4.6772 |
| (0.167, 0.167, 0.167) | 1.0997 | 1.2321 | 1.2478 | 4.5876 | 4.6301 | 4.6788 |
| (0.333, 0, 0.5) | 1.1399 | 1.1974 | 1.2064 | 4.5876 | 4.6286 | 4.6773 |
| (0.333, −0.167, 0.333) | 1.1714 | 1.2146 | 1.2292 | 4.5877 | 4.6293 | 4.6796 |
| (0.167, −0.167, 0.333) | 1.1576 | 1.2209 | 1.2442 | 4.5878 | 4.6286 | 4.6797 |
| (0.167, −0.167, −0.333) | 1.1726 | 1.1998 | 1.2129 | 4.5879 | 4.6289 | 4.6787 |
| (0.333, 0.333, −0.167) | 1.1535 | 1.2769 | 1.2902 | 4.5879 | 4.6327 | 4.6845 |
| (0.333, −0.167, −0.333) | 1.1636 | 1.2136 | 1.2174 | 4.5879 | 4.6295 | 4.6789 |
| (0.5, 0.333, 0) | 1.1533 | 1.2878 | 1.2987 | 4.5879 | 4.6336 | 4.6835 |
| (0.5, 0.333, −0.167) | 1.1659 | 1.2731 | 1.2856 | 4.5879 | 4.6327 | 4.6838 |
| (0.333, −0.333, 0) | 1.1704 | 1.2886 | 1.3030 | 4.5880 | 4.6330 | 4.6830 |
| (0.5, 0.167, 0.333) | 1.1383 | 1.2232 | 1.2285 | 4.5880 | 4.6298 | 4.6791 |
| (0, 0.167, 0.333) | 1.1374 | 1.2068 | 1.2283 | 4.5881 | 4.6287 | 4.6787 |
| (0.333, 0.167, 0.5) | 1.1468 | 1.2006 | 1.2116 | 4.5881 | 4.6292 | 4.6795 |
| (0.333, 0.333, 0) | 1.1401 | 1.2909 | 1.3045 | 4.5881 | 4.6332 | 4.6839 |
| (0.5, 0.167, 0.5) | 1.1579 | 1.2094 | 1.2159 | 4.5881 | 4.6292 | 4.6795 |
| (0, 0.167, 0.5) | 1.1476 | 1.1999 | 1.2266 | 4.5882 | 4.6282 | 4.6795 |
| (0.167, 0.167, 0.5) | 1.1420 | 1.1945 | 1.2155 | 4.5882 | 4.6287 | 4.6795 |
| (0.167, 0.333, −0.167) | 1.1578 | 1.2841 | 1.3056 | 4.5882 | 4.6320 | 4.6847 |
| (0.333, 0.167, 0.333) | 1.1210 | 1.2167 | 1.2265 | 4.5882 | 4.6296 | 4.6790 |
| (0.333, −0.167, 0.5) | 1.1788 | 1.1991 | 1.2078 | 4.5882 | 4.6287 | 4.6794 |
| (0.167, 0.167, 0.333) | 1.1168 | 1.2105 | 1.2280 | 4.5883 | 4.6290 | 4.6788 |
| (0.167, −0.333, 0) | 1.1716 | 1.2981 | 1.3206 | 4.5883 | 4.6321 | 4.6830 |
| (0.167, −0.167, 0.5) | 1.1697 | 1.1989 | 1.2196 | 4.5883 | 4.6282 | 4.6794 |
| (0.333, −0.333, 0.167) | 1.1793 | 1.2742 | 1.2923 | 4.5883 | 4.6320 | 4.6834 |
| (0.167, 0.333, 0) | 1.1455 | 1.2975 | 1.3191 | 4.5884 | 4.6323 | 4.6839 |
| (0.333, 0.333, −0.333) | 1.1748 | 1.2381 | 1.2498 | 4.5884 | 4.6312 | 4.6844 |
| (0.333, −0.333, −0.167) | 1.1683 | 1.2766 | 1.2854 | 4.5884 | 4.6323 | 4.6826 |
| (0, 0.333, 0) | 1.1596 | 1.3032 | 1.3300 | 4.5885 | 4.6317 | 4.6835 |
| (0.5, 0.333, 0.167) | 1.1521 | 1.2750 | 1.2831 | 4.5885 | 4.6325 | 4.6828 |
| (0.5, 0.333, −0.333) | 1.1846 | 1.2386 | 1.2495 | 4.5885 | 4.6310 | 4.6839 |
| (0.5, 0.5, 0) | 1.1694 | 1.3016 | 1.3147 | 4.5885 | 4.6343 | 4.6853 |
| (0, 0.333, −0.167) | 1.1642 | 1.2924 | 1.3213 | 4.5886 | 4.6312 | 4.6844 |
| (0.167, −0.333, 0.167) | 1.1732 | 1.2873 | 1.3137 | 4.5886 | 4.6312 | 4.6837 |
| (0.167, −0.333, −0.167) | 1.1744 | 1.2821 | 1.2991 | 4.5886 | 4.6316 | 4.6826 |
| (0.333, 0.5, 0) | 1.1696 | 1.3067 | 1.3229 | 4.5886 | 4.6339 | 4.6854 |
| (0.167, 0.333, −0.333) | 1.1739 | 1.2452 | 1.2670 | 4.5887 | 4.6307 | 4.6849 |
| (0.333, 0.5, −0.167) | 1.1729 | 1.2927 | 1.3056 | 4.5887 | 4.6332 | 4.6854 |
| (0.5, 0.5, 0.167) | 1.1735 | 1.2869 | 1.2989 | 4.5887 | 4.6333 | 4.6851 |
| (0.333, 0.333, 0.167) | 1.1396 | 1.2747 | 1.2875 | 4.5888 | 4.6321 | 4.6830 |
| (0.333, −0.333, 0.333) | 1.1920 | 1.2421 | 1.2585 | 4.5889 | 4.6303 | 4.6838 |
| (0, 0.333, 0.167) | 1.1591 | 1.2851 | 1.3093 | 4.5890 | 4.6312 | 4.6828 |
| (0.167, 0.5, 0) | 1.1699 | 1.3203 | 1.3443 | 4.5890 | 4.6330 | 4.6856 |
| (0.333, −0.333, −0.333) | 1.1822 | 1.2464 | 1.2511 | 4.5890 | 4.6305 | 4.6827 |
| (0.5, 0.333, 0.333) | 1.1657 | 1.2441 | 1.2502 | 4.5890 | 4.6307 | 4.6827 |
| (0, 0.333, −0.333) | 1.1711 | 1.2590 | 1.2889 | 4.5891 | 4.6301 | 4.6848 |
| (0.167, 0.333, 0.167) | 1.1425 | 1.2796 | 1.3006 | 4.5891 | 4.6314 | 4.6830 |
| (0.167, 0.5, −0.167) | 1.1753 | 1.3048 | 1.3259 | 4.5891 | 4.6326 | 4.6858 |
| (0.333, 0.333, 0.5) | 1.1845 | 1.2099 | 1.2238 | 4.5891 | 4.6301 | 4.6838 |
| (0.333, 0.5, 0.167) | 1.1731 | 1.2903 | 1.3076 | 4.5891 | 4.6327 | 4.6851 |
| (0.5, 0.333, 0.5) | 1.1921 | 1.2158 | 1.2241 | 4.5891 | 4.6300 | 4.6835 |
| (0.167, −0.333, 0.333) | 1.1795 | 1.2576 | 1.2835 | 4.5892 | 4.6299 | 4.6842 |
| (0.167, −0.333, −0.333) | 1.1831 | 1.2508 | 1.2656 | 4.5892 | 4.6302 | 4.6829 |
| (0.333, 0.5, −0.333) | 1.1882 | 1.2561 | 1.2653 | 4.5892 | 4.6315 | 4.6856 |
| (0.5, 0.5, 0.333) | 1.1866 | 1.2514 | 1.2606 | 4.5892 | 4.6314 | 4.6852 |
| (0.333, 0.333, 0.333) | 1.1546 | 1.2406 | 1.2525 | 4.5893 | 4.6305 | 4.6829 |
| (0.333, −0.333, 0.5) | 1.2032 | 1.2199 | 1.2269 | 4.5893 | 4.6296 | 4.6836 |
| (0.167, 0.333, 0.5) | 1.1744 | 1.2194 | 1.2434 | 4.5894 | 4.6299 | 4.6841 |
| (0, 0.333, 0.333) | 1.1651 | 1.2521 | 1.2766 | 4.5895 | 4.6300 | 4.6830 |
| (0, 0.333, 0.5) | 1.1735 | 1.2348 | 1.2637 | 4.5895 | 4.6295 | 4.6841 |
| (0, 0.5, 0.167) | 1.1712 | 1.3124 | 1.3407 | 4.5895 | 4.6321 | 4.6858 |
| (0.167, 0.5, 0.167) | 1.1698 | 1.3041 | 1.3298 | 4.5895 | 4.6321 | 4.6855 |
| (0.167, 0.5, −0.333) | 1.1847 | 1.2677 | 1.2874 | 4.5895 | 4.6313 | 4.6861 |
| (0.167, −0.333, 0.5) | 1.1879 | 1.2347 | 1.2555 | 4.5895 | 4.6294 | 4.6839 |
| (0.5, 0.5, 0.5) | 1.2065 | 1.2199 | 1.2294 | 4.5895 | 4.6305 | 4.6857 |
| (0.167, 0.333, 0.333) | 1.1529 | 1.2447 | 1.2660 | 4.5896 | 4.6302 | 4.6830 |
| (0.333, 0.5, 0.333) | 1.1844 | 1.2541 | 1.2695 | 4.5896 | 4.6311 | 4.6854 |
| (0.333, 0.5, 0.5) | 1.2019 | 1.2268 | 1.2378 | 4.5897 | 4.6305 | 4.6859 |
| (0, 0.5, 0.333) | 1.1755 | 1.2762 | 1.3047 | 4.5899 | 4.6309 | 4.6862 |
| (0.167, 0.5, 0.333) | 1.1766 | 1.2685 | 1.2937 | 4.5900 | 4.6308 | 4.6859 |
| (0.167, 0.5, 0.5) | 1.1878 | 1.2452 | 1.2681 | 4.5900 | 4.6304 | 4.6863 |
| (0, 0.5, 0.5) | 1.1796 | 1.2546 | 1.2842 | 4.5901 | 4.6303 | 4.6865 |

BoltzTraP2 returned 1.3569 eV for the valence band's top and 4.5858 eV for the conduction band's bottom. Their difference is a gap of 3.229 eV, against 1.246 eV in the run that relaxed the cell, which had rVV10 and other settings, and no Hubbard term. The gap is left as it is, with no hybrid's correction.

A series can swing between its points, so 40 further k-points beside the edges were calculated and kept out of the fit:

| k | V1 calculated | V1 fitted | C1 calculated | C1 fitted |
| --- | --- | --- | --- | --- |
| (−0.005, 0.007, 0.012) | 1.2222 | 1.2222 | 4.5859 | 4.5858 |
| (0.026, −0.019, 0.009) | 1.2225 | 1.2227 | 4.5859 | 4.5858 |
| (0.016, 0.047, −0.032) | 1.2273 | 1.2272 | 4.5859 | 4.5859 |
| (0.068, −0.038, −0.059) | 1.2202 | 1.2211 | 4.5859 | 4.5859 |
| (−0.005, 0.007, 0.178) | 1.2217 | 1.2217 | 4.5863 | 4.5863 |
| (0.026, −0.019, 0.175) | 1.2251 | 1.2251 | 4.5863 | 4.5863 |
| (0.016, 0.047, 0.135) | 1.2224 | 1.2229 | 4.5863 | 4.5863 |
| (0.068, −0.038, 0.108) | 1.2263 | 1.2266 | 4.5861 | 4.5860 |
| (−0.005, 0.341, 0.012) | 1.3316 | 1.3317 | 4.5886 | 4.5886 |
| (0.026, 0.315, 0.009) | 1.3229 | 1.3229 | 4.5884 | 4.5884 |
| (0.016, 0.381, −0.032) | 1.3429 | 1.3429 | 4.5889 | 4.5888 |
| (0.068, 0.295, −0.059) | 1.3155 | 1.3158 | 4.5881 | 4.5881 |
| (−0.005, −0.493, 0.012) | 1.3568 | 1.3569 | 4.5892 | 4.5893 |
| (0.026, 0.481, 0.009) | 1.3562 | 1.3561 | 4.5892 | 4.5893 |
| (0.016, −0.453, −0.032) | 1.3536 | 1.3538 | 4.5892 | 4.5892 |
| (0.068, 0.462, −0.059) | 1.3509 | 1.3508 | 4.5891 | 4.5892 |
| (−0.005, −0.493, 0.178) | 1.3386 | 1.3386 | 4.5895 | 4.5895 |
| (0.026, 0.481, 0.175) | 1.3381 | 1.3382 | 4.5896 | 4.5896 |
| (0.016, −0.453, 0.135) | 1.3455 | 1.3455 | 4.5893 | 4.5893 |
| (0.068, 0.462, 0.108) | 1.3456 | 1.3455 | 4.5894 | 4.5894 |
| (0.162, 0.007, 0.012) | 1.2200 | 1.2197 | 4.5859 | 4.5858 |
| (0.193, −0.019, 0.009) | 1.2179 | 1.2191 | 4.5859 | 4.5858 |
| (0.183, 0.047, −0.032) | 1.2270 | 1.2256 | 4.5859 | 4.5859 |
| (0.235, −0.038, −0.059) | 1.2163 | 1.2192 | 4.5859 | 4.5859 |
| (0.162, 0.007, −0.155) | 1.2176 | 1.2174 | 4.5860 | 4.5861 |
| (0.193, −0.019, −0.158) | 1.2134 | 1.2145 | 4.5861 | 4.5861 |
| (0.183, 0.047, −0.198) | 1.2232 | 1.2223 | 4.5862 | 4.5862 |
| (0.235, −0.038, −0.226) | 1.2094 | 1.2110 | 4.5865 | 4.5864 |
| (0.162, −0.493, 0.012) | 1.3451 | 1.3451 | 4.5891 | 4.5890 |
| (0.193, 0.481, 0.009) | 1.3403 | 1.3401 | 4.5890 | 4.5889 |
| (0.183, −0.453, −0.032) | 1.3394 | 1.3399 | 4.5889 | 4.5889 |
| (0.235, 0.462, −0.059) | 1.3310 | 1.3309 | 4.5888 | 4.5887 |
| (0.162, −0.493, 0.178) | 1.3286 | 1.3287 | 4.5895 | 4.5895 |
| (0.193, 0.481, 0.175) | 1.3235 | 1.3236 | 4.5895 | 4.5895 |
| (0.183, −0.453, 0.135) | 1.3326 | 1.3328 | 4.5892 | 4.5892 |
| (0.235, 0.462, 0.108) | 1.3268 | 1.3264 | 4.5892 | 4.5892 |
| (0.329, 0.007, 0.012) | 1.2270 | 1.2269 | 4.5859 | 4.5859 |
| (0.359, −0.019, 0.009) | 1.2286 | 1.2288 | 4.5859 | 4.5859 |
| (0.349, 0.047, −0.032) | 1.2340 | 1.2334 | 4.5860 | 4.5860 |
| (0.401, −0.038, −0.059) | 1.2319 | 1.2321 | 4.5860 | 4.5860 |

Over all the bands, weighted by how near each level is to its edge, the root mean square miss is 0.5 meV. The series doesn't overshoot the calculated edges.

### Valleys and band edges

A valley is a minimum of a band's distance from the gap. Minima with a barrier of under 15 meV between them count as one valley, which is placed at a point of symmetry if it holds one, and its depth is that of its lowest point. These lie within 0.3 eV of their edge. Copies are those that symmetry makes, less any that are joined in that way, and more copies or bands hold more carriers at the same energy. Each band here holds one electron to a cell, since the two spins are counted apart.

| Carriers | k | Depth (eV) | Copies | Bands |
| --- | --- | --- | --- | --- |
| holes | (0, 0.5, 0) | 0.000 | 1 | 1 |
| holes | (0, 0.5, 0) | 0.029 | 1 | 1 |
| holes | (0.5, 0.5, 0.5) | 0.150 | 1 | 2 |
| electrons | (0, 0, 0) | 0.000 | 1 | 1 |
| electrons | (0, 0, 0.5) | 0.042 | 1 | 1 |
| electrons | (0, 0, 0) | 0.091 | 1 | 1 |
| electrons | (0.5, 0.5, 0.5) | 0.118 | 1 | 1 |

The highest valence band is 0.15 eV wide among the calculated points, and the lowest conduction band 0.00 eV.

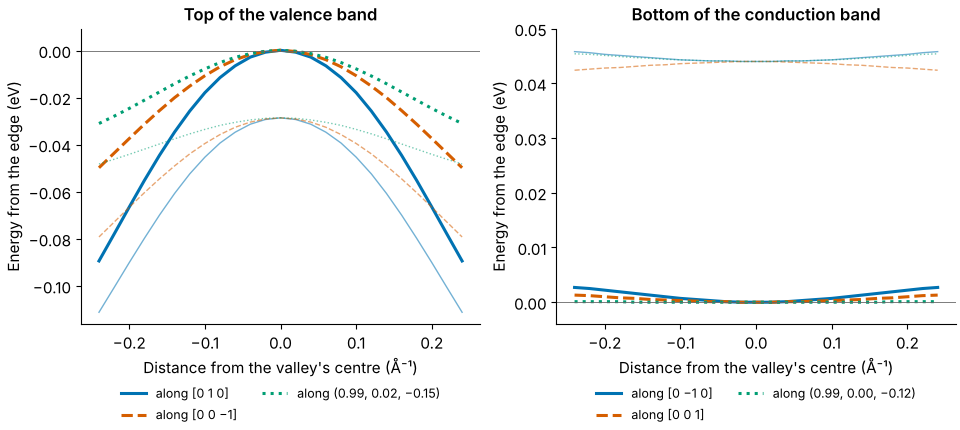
The interpolated bands of Np5Ge4F28 (S11) near each edge, in r²SCAN+U, along the three principal axes of that side's conductivity. Thick lines are the band at the edge, and thin ones any of the next three that come into view. The two panels have their own scales.

The band at the holes' edge, in eV from that edge, through k = (0, 0.5, 0):

| Distance (Å⁻¹) | Along [0 1 0] | Along [0 0 −1] | Along (0.99, 0.02, −0.15) |
| --- | --- | --- | --- |
| −0.24 | −0.0894 | −0.0498 | −0.0310 |
| −0.22 | −0.0780 | −0.0436 | −0.0279 |
| −0.20 | −0.0665 | −0.0374 | −0.0246 |
| −0.18 | −0.0552 | −0.0313 | −0.0211 |
| −0.16 | −0.0445 | −0.0255 | −0.0176 |
| −0.14 | −0.0346 | −0.0200 | −0.0141 |
| −0.12 | −0.0257 | −0.0151 | −0.0108 |
| −0.10 | −0.0179 | −0.0107 | −0.0078 |
| −0.08 | −0.0115 | −0.0069 | −0.0051 |
| −0.06 | −0.0065 | −0.0039 | −0.0029 |
| −0.04 | −0.0028 | −0.0017 | −0.0013 |
| −0.02 | −0.0007 | −0.0004 | −0.0003 |
| 0.00 | 0.0001 | 0.0001 | 0.0001 |
| 0.02 | −0.0007 | −0.0004 | −0.0003 |
| 0.04 | −0.0028 | −0.0017 | −0.0013 |
| 0.06 | −0.0065 | −0.0039 | −0.0029 |
| 0.08 | −0.0115 | −0.0069 | −0.0051 |
| 0.10 | −0.0179 | −0.0107 | −0.0078 |
| 0.12 | −0.0257 | −0.0151 | −0.0108 |
| 0.14 | −0.0346 | −0.0200 | −0.0141 |
| 0.16 | −0.0445 | −0.0255 | −0.0176 |
| 0.18 | −0.0552 | −0.0313 | −0.0211 |
| 0.20 | −0.0665 | −0.0374 | −0.0246 |
| 0.22 | −0.0780 | −0.0436 | −0.0279 |
| 0.24 | −0.0894 | −0.0498 | −0.0310 |

Its rise is its mean move away from the gap at ±0.04 Å⁻¹, and a parabola has m/mₑ = 3.81 eV Å² × k² over that rise. These masses are the fitted series' at this one point, and the next section's average over all the warm carriers.

| Along | Rise (meV) | Mass (mₑ) |
| --- | --- | --- |
| [0 1 0] | 2.90 | 2.1 |
| [0 0 −1] | 1.80 | 3.4 |
| (0.99, 0.02, −0.15) | 1.40 | 4.4 |

The band at the electrons' edge, in eV from that edge, through k = (0, 0, 0):

| Distance (Å⁻¹) | Along [0 −1 0] | Along [0 0 1] | Along (0.99, 0.00, −0.12) |
| --- | --- | --- | --- |
| −0.24 | 0.0027 | 0.0013 | 0.0001 |
| −0.22 | 0.0025 | 0.0012 | 0.0001 |
| −0.20 | 0.0022 | 0.0010 | 0.0001 |
| −0.18 | 0.0019 | 0.0008 | 0.0001 |
| −0.16 | 0.0016 | 0.0007 | 0.0000 |
| −0.14 | 0.0013 | 0.0005 | 0.0000 |
| −0.12 | 0.0010 | 0.0004 | 0.0000 |
| −0.10 | 0.0007 | 0.0003 | 0.0000 |
| −0.08 | 0.0005 | 0.0002 | 0.0000 |
| −0.06 | 0.0003 | 0.0001 | 0.0000 |
| −0.04 | 0.0001 | 0.0001 | 0.0000 |
| −0.02 | 0.0000 | 0.0000 | 0.0000 |
| 0.00 | 0.0000 | 0.0000 | 0.0000 |
| 0.02 | 0.0000 | 0.0000 | 0.0000 |
| 0.04 | 0.0001 | 0.0001 | 0.0000 |
| 0.06 | 0.0003 | 0.0001 | 0.0000 |
| 0.08 | 0.0005 | 0.0002 | 0.0000 |
| 0.10 | 0.0007 | 0.0003 | 0.0000 |
| 0.12 | 0.0010 | 0.0004 | 0.0000 |
| 0.14 | 0.0013 | 0.0005 | 0.0000 |
| 0.16 | 0.0016 | 0.0007 | 0.0000 |
| 0.18 | 0.0019 | 0.0008 | 0.0001 |
| 0.20 | 0.0022 | 0.0010 | 0.0001 |
| 0.22 | 0.0025 | 0.0012 | 0.0001 |
| 0.24 | 0.0027 | 0.0013 | 0.0001 |

Its rises and masses are found in the same way.

| Along | Rise (meV) | Mass (mₑ) |
| --- | --- | --- |
| [0 −1 0] | 0.10 | flat |
| [0 0 1] | 0.10 | flat |
| (0.99, 0.00, −0.12) | 0.00 | flat |

### Effective masses

The mass that counts for conduction averages over every valley and band that the carriers occupy. With one time τ between collisions, σ = ne²τ/m, so the calculated σ/τ and n give the tensor 1/m without any knowledge of τ.

For holes at 300 K, BoltzTraP2 returned these densities and conductivities, with σ/τ in 10¹⁶ S/(m s):

| Fermi level into the band (eV) | Holes per cm³ | xx | xy | xz | yy | yz | zz |
| --- | --- | --- | --- | --- | --- | --- | --- |
| −0.250 | 1.05×10¹⁶ | 0.0015 | −0.0002 | 0.0005 | 0.0086 | −0.0002 | 0.0050 |
| −0.230 | 2.27×10¹⁶ | 0.0033 | −0.0004 | 0.0011 | 0.0187 | −0.0005 | 0.0108 |
| −0.210 | 4.91×10¹⁶ | 0.0072 | −0.0009 | 0.0025 | 0.0405 | −0.0012 | 0.0233 |
| −0.190 | 1.06×10¹⁷ | 0.0156 | −0.0020 | 0.0053 | 0.0878 | −0.0025 | 0.0506 |
| −0.170 | 2.31×10¹⁷ | 0.0339 | −0.0042 | 0.0115 | 0.1903 | −0.0055 | 0.1097 |
| −0.150 | 5.00×10¹⁷ | 0.0734 | −0.0092 | 0.0250 | 0.4123 | −0.0119 | 0.2376 |
| −0.130 | 1.08×10¹⁸ | 0.1588 | −0.0199 | 0.0541 | 0.8928 | −0.0257 | 0.5144 |
| −0.110 | 2.34×10¹⁸ | 0.3429 | −0.0429 | 0.1170 | 1.9307 | −0.0554 | 1.1122 |
| −0.090 | 5.06×10¹⁸ | 0.7373 | −0.0920 | 0.2525 | 4.1639 | −0.1191 | 2.3983 |
| −0.070 | 1.09×10¹⁹ | 1.5709 | −0.1951 | 0.5422 | 8.9292 | −0.2531 | 5.1410 |
| −0.050 | 2.32×10¹⁹ | 3.2850 | −0.4042 | 1.1523 | 18.9240 | −0.5268 | 10.8860 |
| −0.030 | 4.86×10¹⁹ | 6.6250 | −0.8002 | 2.3988 | 39.1937 | −1.0514 | 22.5057 |
| −0.010 | 9.89×10¹⁹ | 12.5422 | −1.4635 | 4.8095 | 77.8953 | −1.9435 | 44.5710 |

Between those rows, the 1.0×10¹⁷ holes per cm³ of a net doping of 10¹⁷ have this σ/τ, in the same unit:

```
    0.014693    -0.001840     0.004998
   -0.001840     0.082513    -0.002377
    0.004998    -0.002377     0.047543
```

Dividing by ne²/mₑ = 0.2818, also in that unit, gives 1/m in 1/mₑ:

```
    0.05214    -0.00653     0.01774
   -0.00653     0.29281    -0.00843
    0.01774    -0.00843     0.16872
```

Its principal masses are 3.4 along [0 1 0], 5.9 along [0 0 1] and 20 along (0.99, 0.02, −0.15). The conductivity mass of grains side by side is their harmonic mean, 5.84 mₑ. The Fermi level lies 0.192 eV from the edge, inside the gap, where one parabolic band of free electrons would hold 1.52×10¹⁶ per cm³. The density-of-states mass is therefore (1.00×10¹⁷/1.52×10¹⁶)^(2/3) = 3.52 mₑ.

With four different tenths of the k-points left out of the fit, though never the two at the edges, the conductivity mass is 5.829, 5.835, 5.830 and 5.833. Its largest change, 0.011 mₑ, is taken as the error from the sampling.

For electrons at 300 K, BoltzTraP2 returned these densities and conductivities, with σ/τ in 10¹⁶ S/(m s):

| Fermi level into the band (eV) | Electrons per cm³ | xx | xy | xz | yy | yz | zz |
| --- | --- | --- | --- | --- | --- | --- | --- |
| −0.310 | 1.21×10¹⁶ | 0.0000 | 0.0000 | 0.0000 | 0.0000 | 0.0000 | 0.0000 |
| −0.290 | 2.62×10¹⁶ | 0.0000 | 0.0000 | 0.0000 | 0.0000 | 0.0000 | 0.0000 |
| −0.270 | 5.67×10¹⁶ | 0.0000 | 0.0000 | 0.0000 | 0.0001 | 0.0000 | 0.0000 |
| −0.250 | 1.23×10¹⁷ | 0.0000 | 0.0000 | 0.0000 | 0.0001 | 0.0000 | 0.0000 |
| −0.230 | 2.66×10¹⁷ | 0.0000 | 0.0000 | 0.0000 | 0.0003 | 0.0000 | 0.0001 |
| −0.210 | 5.77×10¹⁷ | 0.0000 | 0.0000 | 0.0000 | 0.0006 | 0.0000 | 0.0002 |
| −0.190 | 1.25×10¹⁸ | 0.0001 | 0.0000 | 0.0000 | 0.0014 | 0.0001 | 0.0005 |
| −0.170 | 2.71×10¹⁸ | 0.0002 | 0.0000 | 0.0001 | 0.0030 | 0.0002 | 0.0011 |
| −0.150 | 5.87×10¹⁸ | 0.0005 | 0.0000 | 0.0002 | 0.0065 | 0.0004 | 0.0024 |
| −0.130 | 1.27×10¹⁹ | 0.0010 | 0.0001 | 0.0005 | 0.0140 | 0.0009 | 0.0051 |
| −0.110 | 2.73×10¹⁹ | 0.0022 | 0.0002 | 0.0011 | 0.0300 | 0.0019 | 0.0110 |
| −0.090 | 5.85×10¹⁹ | 0.0047 | 0.0005 | 0.0022 | 0.0637 | 0.0041 | 0.0234 |

Between those rows, the 1.0×10¹⁷ electrons per cm³ of a net doping of 10¹⁷ have this σ/τ, in the same unit:

```
    0.000008     0.000001     0.000004
    0.000001     0.000111     0.000007
    0.000004     0.000007     0.000041
```

Dividing by ne²/mₑ = 0.2818, also in that unit, gives 1/m in 1/mₑ:

```
    0.00003     0.00000     0.00001
    0.00000     0.00039     0.00003
    0.00001     0.00003     0.00014
```

Its principal masses are over 30 along [0 1 0], over 30 along [0 0 1] and over 30 along (0.99, 0.00, −0.12). The conductivity mass of grains side by side is their harmonic mean, 5300 mₑ, which says only that the band is flat and its carriers are localised. The Fermi level lies 0.255 eV from the edge, inside the gap, where one parabolic band of free electrons would hold 1.29×10¹⁵ per cm³. The density-of-states mass is therefore (1.00×10¹⁷/1.29×10¹⁵)^(2/3) = 18.2 mₑ.

With four different tenths of the k-points left out of the fit, though never the two at the edges, the conductivity mass is 5305, 5308, 5308 and 5307. Its largest change, 6.5 mₑ, is taken as the error from the sampling. BoltzTraP2's four fits and sums, for both carriers, took 20 s on 4 CPUs (AMD EPYC).

Hotter carriers reach further from the edge, where a band is no longer a parabola and other valleys begin:

| Carriers | T (K) | Lightest | Middle | Heaviest | Conductivity mass | Density-of-states mass |
| --- | --- | --- | --- | --- | --- | --- |
| holes | 300 | 3.41 | 5.86 | 20.2 | 5.84 | 3.52 |
| holes | 600 | 6.27 | 11.7 | over 30 | 11.3 | 4.37 |
| holes | 900 | 9.47 | 19.1 | over 30 | 17.4 | 4.50 |
| electrons | 300 | over 30 | over 30 | over 30 | over 30 | 18.2 |
| electrons | 600 | over 30 | over 30 | over 30 | over 30 | 11.7 |
| electrons | 900 | over 30 | over 30 | over 30 | over 30 | 9.14 |

### The undoped crystal

A band holds carriers as N = 2(m kT/2πħ²)^(3/2) levels at its edge would, with m the density-of-states mass above. Heat then excites nᵢ = √(N_c N_v) exp(−E_g/2kT) of each kind. The gap is 3.229 eV, as these bands have it, and is kept at its value for atoms at rest.

| T (K) | N_c (per cm³) | N_v (per cm³) | E_g/2kT | nᵢ (per cm³) | Fermi level above the valence top (eV) |
| --- | --- | --- | --- | --- | --- |
| 300 | 1.95×10²¹ | 1.66×10²⁰ | 62.45 | 4.30×10⁻⁷ | 1.583 |
| 600 | 2.83×10²¹ | 6.49×10²⁰ | 31.22 | 3.73×10⁷ | 1.576 |
| 900 | 3.60×10²¹ | 1.24×10²¹ | 20.82 | 1.93×10¹² | 1.573 |

### Limits

A mass's error bar is its largest change when a tenth of the k-points is left out of the fit. That covers the sampling alone, and not the functional or the model. Spin–orbit coupling is left out of S11, though heavy elements make up much of a band edge in the run that relaxed the cell, so that side's mass is uncertain. Spin–orbit coupling is left out, though it's strong in the open f shell of Np. So the moments are of spin alone, and wherever f states carry the current these values may be off by far more than their error bars. Any open shell's filling is the one in which the run settled, and wasn't compared with others. No Boltzmann mobility is given. Moments that heat has disordered would scatter the carriers and change their bands, which this calculation leaves out. Whether the crystal can be doped is a question for its defects.

Further known sources of error: the choice of spin order or orbital filling.

